# Simulated properties of TiMn2Se4O2, polymorph S26

The nominal charges in TiMn2Se4O2 are Ti +4, Mn +4, Se -2 and O -2. A structure search gave the polymorphs and their orderings their names. “The learned potential” is the interatomic potential of that search. These logs supplement a report on the compound, whose other calculations supply the inputs that aren't derived here.

S26, an ordered state, as relaxed in r²SCAN+rVV10 with no U, in fractional coordinates:
P21/m; a 7.442, b 3.726, c 12.496, α 90.0, β 102.2, γ 90.0
Ti 2e 0.665 0.750 0.032
Mn 2e 0.165 0.250 0.210
Mn 2e 0.683 0.250 0.269
Se 2e 0.095 0.250 0.784
Se 2e 0.304 0.250 0.427
Se 2e 0.560 0.250 0.732
Se 2e 0.159 0.750 0.510
O 2e 0.404 0.750 0.943
O 2e 0.194 0.250 0.058
Ti has 5 Se/O at 1.68–2.60 Å; Mn has 5 or 6 Se/O at 1.96–2.77 Å (uncounted ones from 2.60); Se–Se contacts of 2.49 Å.
By those neighbours, the Ti polyhedra share corners and edges with one another and form chains; the Mn polyhedra share corners and edges with one another and form sheets. All the bonds between cations and anions together form sheets.

A calculation below may use another cell or other axes, or relax the structure again.

## Thermal expansion and heat capacity of polymorph S26

The phonons here are calculated in the learned interatomic potential that was used for the structure search.

A harmonic crystal doesn't expand. A real one does because its frequencies change with strain, so that straining it can lower the phonons' free energy at the cost of some elastic energy. Two routes are taken. The first expands to first order about the static structure, which gives every direction. The second finds the least of the free energy over several volumes, which also gives the bulk modulus against temperature, but it keeps the static shape of the cell at each volume. Neither includes the change of frequency that the phonons' own amplitudes bring.

### Polymorph S26

The structure (P2_1/m, 18 atoms) was taken from DFT and relaxed again in the learned potential, since phonons need a structure at rest in the forces that are used. Its volume went from 18.816 to 18.795 Å³ per atom, a change of −0.1%, and the furthest that an atom moved within the cell was 0.117 Å. The conventional cell is then a = 7.510, b = 3.705 and c = 12.440 Å, with α = 90.0°, β = 102.2° and γ = 90.0°.

The force constants come from moving each of the 18 atoms of the primitive cell by ±0.02 Å along three axes, in a supercell of 2034 atoms whose shortest repeat is 36.6 Å. On a mesh of 18×10×6 wave vectors, which avoids Γ, the frequencies reach 28.65 THz and average 6.60 THz. The lowest is 0.23 THz, so none is imaginary.

The mesh's modes are spread as follows, per atom of the crystal. Each mode is divided among the elements by their shares of its kinetic energy.

| Frequency (THz) | All | O | Ti | Mn | Se |
| --- | --- | --- | --- | --- | --- |
| 0.00 to 0.96 | 0.0177 | 0.0009 | 0.0012 | 0.0049 | 0.0106 |
| 0.96 to 1.91 | 0.2493 | 0.0133 | 0.0134 | 0.0869 | 0.1357 |
| 1.91 to 2.87 | 0.3910 | 0.0219 | 0.0205 | 0.1018 | 0.2469 |
| 2.87 to 3.82 | 0.3849 | 0.0293 | 0.0209 | 0.0944 | 0.2402 |
| 3.82 to 4.78 | 0.3321 | 0.0323 | 0.0115 | 0.0985 | 0.1899 |
| 4.78 to 5.73 | 0.4698 | 0.0420 | 0.0134 | 0.1439 | 0.2704 |
| 5.73 to 6.69 | 0.3404 | 0.0592 | 0.0259 | 0.0886 | 0.1667 |
| 6.69 to 7.64 | 0.1198 | 0.0177 | 0.0256 | 0.0121 | 0.0644 |
| 7.64 to 8.60 | 0.0630 | 0.0267 | 0.0296 | 0.0035 | 0.0031 |
| 8.60 to 9.55 | 0.0642 | 0.0352 | 0.0214 | 0.0059 | 0.0016 |
| 9.55 to 10.51 | 0.1000 | 0.0548 | 0.0276 | 0.0158 | 0.0018 |
| 10.51 to 11.46 | 0.0235 | 0.0129 | 0.0067 | 0.0037 | 0.0002 |
| 11.46 to 12.42 | 0.1111 | 0.0596 | 0.0456 | 0.0051 | 0.0009 |
| 12.42 to 13.37 | 0.0229 | 0.0124 | 0.0101 | 0.0003 | 0.0001 |
| 13.37 to 14.33 | 0.0635 | 0.0455 | 0.0173 | 0.0004 | 0.0003 |
| 14.33 to 15.28 | 0.0222 | 0.0185 | 0.0035 | 0.0002 | 0.0001 |
| 15.28 to 16.24 | 0.0148 | 0.0114 | 0.0032 | 0.0002 | 0.0001 |
| 16.24 to 17.19 | 0.0053 | 0.0041 | 0.0012 | 0.0000 | 0.0000 |
| 17.19 to 18.15 | 0.0066 | 0.0051 | 0.0014 | 0.0000 | 0.0000 |
| 18.15 to 19.10 | 0.0226 | 0.0197 | 0.0028 | 0.0001 | 0.0000 |
| 19.10 to 20.06 | 0.0642 | 0.0584 | 0.0055 | 0.0002 | 0.0001 |
| 26.74 to 27.70 | 0.0140 | 0.0109 | 0.0030 | 0.0000 | 0.0000 |
| 27.70 to 28.65 | 0.0971 | 0.0748 | 0.0221 | 0.0001 | 0.0000 |

#### Heat capacity and entropy

With x = hν/kT, a mode adds k·x²eˣ/(eˣ − 1)² to the heat capacity, k[x/(eˣ − 1) − ln(1 − e⁻ˣ)] to the entropy, and hν/2 + kT ln(1 − e⁻ˣ) to the free energy. These are averaged over the mesh, and given per atom. The mean square frequency is 76.86 THz², which corresponds to a Debye temperature of (h/k)·√(5⟨ν²⟩/3) = 543 K.

| T (K) | Free energy (meV) | Energy (meV) | Entropy (k) | Cv (k) | Cv (J/(g K)) |
| --- | --- | --- | --- | --- | --- |
| 0 | 40.95 | 40.95 | 0.0000 | 0.0000 | 0.0000 |
| 30 | 40.83 | 41.27 | 0.1687 | 0.3897 | 0.0577 |
| 40 | 40.62 | 41.71 | 0.3144 | 0.6359 | 0.0941 |
| 50 | 40.28 | 42.36 | 0.4826 | 0.8784 | 0.1300 |
| 75 | 38.75 | 44.83 | 0.9402 | 1.3865 | 0.2052 |
| 100 | 36.24 | 48.23 | 1.3912 | 1.7437 | 0.2581 |
| 125 | 32.78 | 52.27 | 1.8087 | 1.9935 | 0.2950 |
| 150 | 28.47 | 56.77 | 2.1889 | 2.1739 | 0.3217 |
| 200 | 17.57 | 66.69 | 2.8500 | 2.4125 | 0.3570 |
| 250 | 4.06 | 77.43 | 3.4054 | 2.5607 | 0.3790 |
| 300 | −11.66 | 88.69 | 3.8817 | 2.6602 | 0.3937 |
| 350 | −29.30 | 100.31 | 4.2973 | 2.7303 | 0.4041 |
| 400 | −48.62 | 112.19 | 4.6654 | 2.7815 | 0.4117 |
| 450 | −69.45 | 124.26 | 4.9953 | 2.8199 | 0.4173 |
| 500 | −91.63 | 136.48 | 5.2940 | 2.8493 | 0.4217 |
| 600 | −139.56 | 161.22 | 5.8174 | 2.8906 | 0.4278 |
| 700 | −191.67 | 186.25 | 6.2652 | 2.9173 | 0.4317 |
| 800 | −247.38 | 211.47 | 6.6560 | 2.9354 | 0.4344 |
| 900 | −306.26 | 236.83 | 7.0025 | 2.9483 | 0.4363 |
| 1000 | −367.96 | 262.28 | 7.3136 | 2.9577 | 0.4377 |

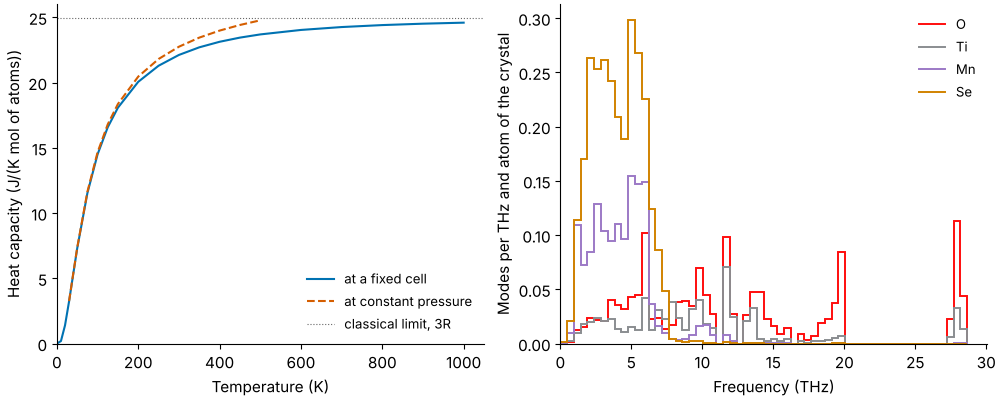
The lattice's heat capacity in S26 (left), and the density of the phonons from which it comes, divided among the elements by their shares of each mode's kinetic energy (right). The curve at constant pressure ends before the strain from warming passes 1.7% in the mean or 3% in one direction.

#### Stiffness

The cell was strained by ±0.6% in each of the six Voigt directions, with shears as engineering strains, and its atoms were relaxed each time. x, y and z are the Cartesian axes in which the conventional cell's unit vectors are a = (1.000, 0.000, 0.000), b = (0.000, 1.000, 0.000), c = (−0.211, 0.000, 0.977). Stresses are in GPa, and positive in tension.

| Strain | xx | yy | zz | yz | xz | xy | Energy (meV/atom) | Largest shift (Å) |
| --- | --- | --- | --- | --- | --- | --- | --- | --- |
| +xx | 0.596 | 0.305 | 0.234 | 0.000 | −0.050 | 0.000 | 0.210 | 0.013 |
| −xx | −0.611 | −0.318 | −0.241 | 0.000 | 0.049 | 0.000 | 0.214 | 0.013 |
| +yy | 0.305 | 0.882 | 0.222 | 0.000 | −0.058 | 0.000 | 0.312 | 0.010 |
| −yy | −0.317 | −0.904 | −0.228 | 0.000 | 0.061 | 0.000 | 0.317 | 0.010 |
| +zz | 0.235 | 0.220 | 0.346 | 0.000 | −0.011 | 0.000 | 0.124 | 0.026 |
| −zz | −0.239 | −0.230 | −0.381 | 0.000 | 0.009 | 0.000 | 0.132 | 0.022 |
| +yz | −0.001 | −0.001 | −0.002 | 0.200 | 0.000 | −0.042 | 0.070 | 0.005 |
| −yz | −0.001 | −0.001 | −0.002 | −0.200 | 0.000 | 0.042 | 0.070 | 0.005 |
| +xz | −0.050 | −0.060 | −0.010 | 0.000 | 0.136 | 0.000 | 0.048 | 0.007 |
| −xz | 0.049 | 0.059 | 0.009 | 0.000 | −0.139 | 0.000 | 0.049 | 0.006 |
| +xy | −0.004 | −0.003 | −0.002 | −0.042 | −0.001 | 0.237 | 0.083 | 0.015 |
| −xy | −0.004 | −0.003 | −0.002 | 0.042 | −0.001 | −0.237 | 0.083 | 0.015 |

Each column of the stiffness is the difference between two such stresses over 0.012. So C₁₁ = (0.596 − (−0.611))/0.012 = 100.6 GPa. Making the matrix symmetric and giving it the relaxed structure's symmetry changes no entry by more than 0.1 GPa.

| C (GPa) | xx | yy | zz | yz | xz | xy |
| --- | --- | --- | --- | --- | --- | --- |
| xx | 100.6 | 51.9 | 39.5 | 0.0 | −8.3 | 0.0 |
| yy | 51.9 | 148.9 | 37.5 | 0.0 | −9.9 | 0.0 |
| zz | 39.5 | 37.5 | 60.6 | 0.0 | −1.7 | 0.0 |
| yz | 0.0 | 0.0 | 0.0 | 33.3 | 0.0 | −7.0 |
| xz | −8.3 | −9.9 | −1.7 | 0.0 | 22.9 | 0.0 |
| xy | 0.0 | 0.0 | 0.0 | −7.0 | 0.0 | 39.5 |

Its least eigenvalue is 21.3 GPa, so it resists every strain. Its inverse is the compliance S, and one over the sum of S's upper left nine entries is the static bulk modulus under even pressure, 52.8 GPa.

#### Grüneisen parameters

The force constants were calculated again in each of the twelve strained cells. A mode with eigenvector e and angular frequency ω then has γᵢ = −⟨e|∂D/∂εᵢ|e⟩/(2ω²) = −∂ln ω/∂εᵢ, where D is the dynamical matrix, and its volume parameter is the mean of γ along x, y and z. The optical modes at Γ are these. Each tensor is given the relaxed structure's symmetry, since a supercell can have less. Modes within 0.005 THz share their mean. No separate long-range electric term is added to the phonons, so the splitting of longitudinal from transverse optical modes is missing at Γ and rough near it.

| Mode | THz | Mostly | γ xx | γ yy | γ zz | γ volume |
| --- | --- | --- | --- | --- | --- | --- |
| 4 | 1.35 | Se 59% | 1.29 | −2.13 | 5.08 | 1.41 |
| 5 | 1.37 | Se 51% | −2.34 | −0.70 | 10.83 | 2.60 |
| 6 | 1.45 | Se 78% | 3.21 | 4.33 | 2.48 | 3.34 |
| 7 | 1.53 | Se 56% | −1.93 | −0.48 | 3.21 | 0.27 |
| 8 | 1.71 | Mn 56% | 0.89 | 1.08 | 1.38 | 1.11 |
| 9 | 1.84 | Se 50% | 0.48 | 3.13 | 8.84 | 4.15 |
| 10 | 2.00 | Se 98% | 3.89 | 3.52 | 2.81 | 3.41 |
| 11 | 2.32 | Se 64% | 0.56 | 2.31 | 4.23 | 2.37 |
| 12 | 2.43 | Se 31% | −1.28 | 0.59 | 1.01 | 0.11 |
| 13 | 2.63 | Mn 37% | 1.02 | 0.83 | 1.79 | 1.21 |
| 14 | 2.85 | Se 85% | −0.92 | 1.32 | −0.04 | 0.12 |
| 15 | 2.98 | Se 69% | 2.31 | 0.43 | 1.15 | 1.30 |
| 16 | 3.27 | Se 75% | 1.32 | 0.85 | 1.44 | 1.20 |
| 17 | 3.29 | Se 75% | 3.76 | 4.59 | 3.17 | 3.84 |
| 18 | 3.38 | Se 64% | 3.89 | 3.93 | 1.78 | 3.20 |
| 19 | 3.46 | Se 67% | 0.45 | 0.93 | 1.05 | 0.81 |
| 20 | 3.92 | Se 52% | 3.45 | 3.27 | 2.15 | 2.96 |
| 21 | 3.95 | Se 70% | −0.06 | 1.38 | 1.27 | 0.86 |
| 22 | 3.97 | Se 68% | 0.87 | 1.58 | 2.16 | 1.54 |
| 23 | 4.08 | Mn 51% | 3.04 | 2.40 | 2.22 | 2.55 |
| 24 | 4.31 | Se 68% | 1.04 | 1.27 | 0.84 | 1.05 |
| 25 | 4.58 | O 67% | 0.69 | −0.83 | −0.57 | −0.24 |
| 26 | 4.77 | Se 86% | 1.82 | 2.99 | 0.55 | 1.79 |
| 27 | 4.83 | Se 92% | 0.00 | 3.20 | 1.14 | 1.45 |
| 28 | 4.87 | Se 63% | 1.73 | 1.65 | −0.35 | 1.01 |
| 29 | 5.02 | Mn 52% | 2.05 | 2.54 | 1.58 | 2.06 |
| 30 | 5.03 | Se 83% | 1.67 | 1.73 | 0.52 | 1.30 |
| 31 | 5.22 | Se 53% | 2.56 | 2.53 | 1.11 | 2.07 |
| 32 | 5.33 | Mn 44% | 0.82 | 0.77 | 1.47 | 1.02 |
| 33 | 5.53 | Mn 50% | 2.61 | 2.31 | 1.47 | 2.13 |
| 34 | 5.55 | Se 71% | 1.33 | 1.02 | 1.26 | 1.20 |
| 35 | 5.55 | Se 54% | 2.61 | 2.41 | 1.40 | 2.14 |
| 36 | 5.83 | Mn 52% | 1.28 | 1.03 | 0.14 | 0.82 |
| 37 | 6.00 | Mn 56% | 1.39 | 1.83 | 0.80 | 1.34 |
| 38 | 6.16 | O 81% | −0.28 | −1.83 | −0.90 | −1.00 |
| 39 | 6.31 | O 36% | 0.58 | 0.69 | 0.12 | 0.47 |
| 40 | 6.90 | Se 53% | 0.79 | 0.94 | 1.62 | 1.12 |
| 41 | 7.25 | Se 89% | 0.18 | 1.85 | 0.60 | 0.88 |
| 42 | 7.42 | Se 84% | 0.41 | 1.91 | 0.45 | 0.92 |
| 43 | 7.98 | Ti 69% | 0.15 | 0.26 | −0.66 | −0.08 |
| 44 | 8.60 | O 82% | 0.86 | 1.96 | 1.37 | 1.40 |
| 45 | 9.87 | Ti 80% | 0.65 | −0.72 | 0.26 | 0.07 |
| 46 | 9.89 | O 66% | 1.41 | 0.89 | 0.95 | 1.08 |
| 47 | 11.66 | O 64% | 0.15 | −0.07 | 0.09 | 0.06 |
| 48 | 11.98 | O 51% | 0.80 | 1.08 | 0.25 | 0.71 |
| 49 | 14.49 | O 100% | 0.35 | −0.22 | −0.31 | −0.06 |
| 50 | 14.87 | O 76% | 0.63 | 4.27 | 0.34 | 1.74 |
| 51 | 15.48 | O 74% | 0.26 | −0.35 | −0.72 | −0.27 |
| 52 | 18.50 | O 94% | 0.43 | 2.45 | −0.24 | 0.88 |
| 53 | 28.04 | O 77% | 0.13 | 0.17 | 0.20 | 0.17 |
| 54 | 28.47 | O 76% | 0.17 | 0.14 | 0.15 | 0.15 |

Over the whole mesh, with the branches numbered by frequency at each wave vector:

| Branch | Range (THz) | Mean γ | Its standard deviation | Heat capacity at 300 K (k) | Mostly |
| --- | --- | --- | --- | --- | --- |
| 1 | 0.23 to 1.34 | 8.42 | 3.24 | 0.998 | Mn 47% |
| 2 | 0.29 to 1.55 | 4.77 | 2.03 | 0.997 | Mn 46% |
| 3 | 0.56 to 1.89 | 1.58 | 1.73 | 0.995 | Se 62% |
| 4 | 1.11 to 2.09 | 1.31 | 1.05 | 0.993 | Se 67% |
| 5 | 1.16 to 2.28 | 0.77 | 1.05 | 0.992 | Se 70% |
| 6 | 1.39 to 2.35 | 0.64 | 0.83 | 0.991 | Se 67% |
| 7 | 1.54 to 2.73 | 0.88 | 0.70 | 0.990 | Se 64% |
| 8 | 1.68 to 2.75 | 1.21 | 0.61 | 0.989 | Se 63% |
| 9 | 1.84 to 2.93 | 1.30 | 0.67 | 0.987 | Se 63% |
| 10 | 1.99 to 3.05 | 1.37 | 0.58 | 0.986 | Se 65% |
| 11 | 2.16 to 3.15 | 1.25 | 0.44 | 0.985 | Se 61% |
| 12 | 2.31 to 3.22 | 1.17 | 0.44 | 0.983 | Se 57% |
| 13 | 2.56 to 3.28 | 1.09 | 0.40 | 0.982 | Se 56% |
| 14 | 2.67 to 3.38 | 1.07 | 0.42 | 0.980 | Se 60% |
| 15 | 2.86 to 3.59 | 1.15 | 0.35 | 0.978 | Se 70% |
| 16 | 2.96 to 3.69 | 1.15 | 0.56 | 0.976 | Se 64% |
| 17 | 3.09 to 3.83 | 1.30 | 0.57 | 0.974 | Se 63% |
| 18 | 3.24 to 3.95 | 1.37 | 0.54 | 0.973 | Se 56% |
| 19 | 3.32 to 4.05 | 1.34 | 0.36 | 0.971 | Se 60% |
| 20 | 3.59 to 4.19 | 1.43 | 0.35 | 0.968 | Se 56% |
| 21 | 3.85 to 4.38 | 1.55 | 0.48 | 0.965 | Se 57% |
| 22 | 3.99 to 4.42 | 1.31 | 0.68 | 0.963 | Se 55% |
| 23 | 4.10 to 4.52 | 1.39 | 0.60 | 0.960 | Se 59% |
| 24 | 4.18 to 4.63 | 1.26 | 0.29 | 0.959 | Se 64% |
| 25 | 4.49 to 5.03 | 1.48 | 0.80 | 0.953 | Se 48% |
| 26 | 4.56 to 5.07 | 1.58 | 0.42 | 0.951 | Se 58% |
| 27 | 4.70 to 5.23 | 1.34 | 0.46 | 0.949 | Se 56% |
| 28 | 4.82 to 5.27 | 1.30 | 0.41 | 0.947 | Se 61% |
| 29 | 4.84 to 5.33 | 1.24 | 0.49 | 0.945 | Se 60% |
| 30 | 5.01 to 5.46 | 1.36 | 0.48 | 0.943 | Se 62% |
| 31 | 5.15 to 5.59 | 1.32 | 0.58 | 0.941 | Se 56% |
| 32 | 5.31 to 5.64 | 1.65 | 0.42 | 0.938 | Se 61% |
| 33 | 5.45 to 5.82 | 1.57 | 0.65 | 0.935 | Se 50% |
| 34 | 5.53 to 5.90 | 1.75 | 0.33 | 0.932 | Se 48% |
| 35 | 5.57 to 6.06 | 1.24 | 0.56 | 0.930 | Se 42% |
| 36 | 5.82 to 6.12 | 0.96 | 0.59 | 0.928 | Se 32% |
| 37 | 5.92 to 6.29 | 1.16 | 0.46 | 0.925 | Se 51% |
| 38 | 6.08 to 6.38 | 1.05 | 0.50 | 0.922 | Se 52% |
| 39 | 6.18 to 6.87 | 0.80 | 0.58 | 0.915 | Se 60% |
| 40 | 6.34 to 6.98 | 0.98 | 0.35 | 0.911 | Se 63% |
| 41 | 6.86 to 7.47 | 0.98 | 0.11 | 0.898 | Se 49% |
| 42 | 7.09 to 8.24 | 0.64 | 0.41 | 0.884 | Ti 37% |
| 43 | 7.99 to 9.53 | 0.36 | 0.52 | 0.855 | O 65% |
| 44 | 8.58 to 9.93 | 0.76 | 0.46 | 0.834 | O 58% |
| 45 | 9.26 to 10.43 | 0.63 | 0.31 | 0.817 | Ti 45% |
| 46 | 9.91 to 10.68 | 0.92 | 0.15 | 0.800 | O 58% |
| 47 | 11.65 to 11.95 | 0.56 | 0.37 | 0.750 | O 57% |
| 48 | 11.80 to 12.03 | 0.69 | 0.19 | 0.745 | O 51% |
| 49 | 12.93 to 14.46 | −0.12 | 0.19 | 0.682 | O 70% |
| 50 | 13.52 to 15.40 | 0.02 | 0.53 | 0.666 | O 71% |
| 51 | 15.44 to 19.76 | 0.65 | 0.40 | 0.520 | O 82% |
| 52 | 18.54 to 19.99 | 0.58 | 0.13 | 0.471 | O 93% |
| 53 | 27.66 to 28.23 | 0.18 | 0.02 | 0.236 | O 77% |
| 54 | 27.73 to 28.65 | 0.14 | 0.02 | 0.229 | O 77% |

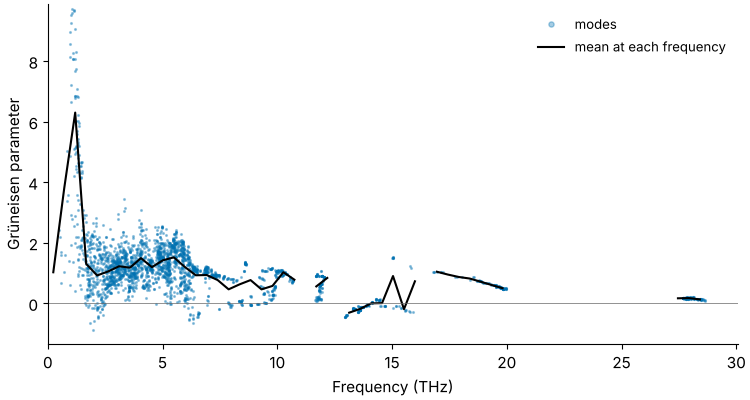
The volume Grüneisen parameters of 2,500 modes of S26 picked at random from the mesh, of which 18 lie outside the plot. A positive one softens as the crystal swells. Modes with a negative one hold 5.8% of the heat capacity at 300 K.

#### Expansion to first order

Warming at a fixed cell builds up a thermal pressure, positive in compression, whose slope with temperature is Σ c·γᵢ/V over the modes, where c is a mode's heat capacity. Letting the cell yield turns that into α = S·Σ c·γ/V. At 300 K, Cv = 2.6602 k per atom and V = 18.795 Å³ per atom, so Cv/V = 1.9541 MPa/K.

| Direction | γ, weighted by heat capacity | Thermal pressure's slope (MPa/K) | α (10⁻⁶/K) |
| --- | --- | --- | --- |
| xx | 0.969 | 1.894 | −5.30 |
| yy | 1.358 | 2.653 | 6.42 |
| zz | 1.689 | 3.301 | 54.11 |
| yz | 0.000 | 0.000 | 0.00 |
| xz | 0.009 | 0.018 | 5.54 |
| xy | 0.000 | 0.000 | 0.00 |

The first three add up to a volume coefficient of 55.2×10⁻⁶/K, and the shears are engineering strains. The tensor's principal values are −5.4, 6.4, 54.2×10⁻⁶/K. Zero-point motion alone swells the static cell by 0.45% in volume. The heat capacity at constant pressure adds T·V·α·C·α, which is 0.0758 k per atom at 300 K.

| T (K) | γ = αBV/Cv | α along a (10⁻⁶/K) | along b | along c | α volume | Volume over the static one (%) | Cp (J/(K mol of atoms)) |
| --- | --- | --- | --- | --- | --- | --- | --- |
| 30 | 3.872 | −10.34 | −1.89 | 30.65 | 20.98 | 0.481 | 3.257 |
| 40 | 3.026 | −11.27 | −1.41 | 36.44 | 26.75 | 0.505 | 5.319 |
| 50 | 2.579 | −11.30 | −0.66 | 40.21 | 31.50 | 0.534 | 7.353 |
| 75 | 2.079 | −10.16 | 1.26 | 45.48 | 40.09 | 0.624 | 11.631 |
| 100 | 1.871 | −8.94 | 2.68 | 48.01 | 45.35 | 0.731 | 14.659 |
| 125 | 1.755 | −7.98 | 3.67 | 49.29 | 48.64 | 0.849 | 16.796 |
| 150 | 1.680 | −7.26 | 4.39 | 49.93 | 50.76 | 0.974 | 18.356 |
| 200 | 1.586 | −6.29 | 5.37 | 50.37 | 53.21 | 1.234 | 20.459 |
| 250 | 1.530 | −5.69 | 6.00 | 50.39 | 54.48 | 1.504 | 21.808 |
| 300 | 1.493 | −5.30 | 6.42 | 50.32 | 55.23 | 1.778 | 22.749 |
| 350 | 1.467 | −5.04 | 6.71 | 50.24 | 55.70 | 2.056 | 23.445 |
| 400 | 1.449 | −4.86 | 6.92 | 50.16 | 56.02 | 2.335 | 23.983 |
| 450 | 1.435 | −4.72 | 7.08 | 50.10 | 56.24 | 2.616 | 24.414 |
| 500 | 1.424 | −4.62 | 7.19 | 50.06 | 56.41 | 2.897 | 24.770 |

Under 30 K the mesh is too coarse for the few modes that count. By 600 K the strain from warming has passed 1.7% in the mean or 3% in one direction, and a theory of first order gives no value.

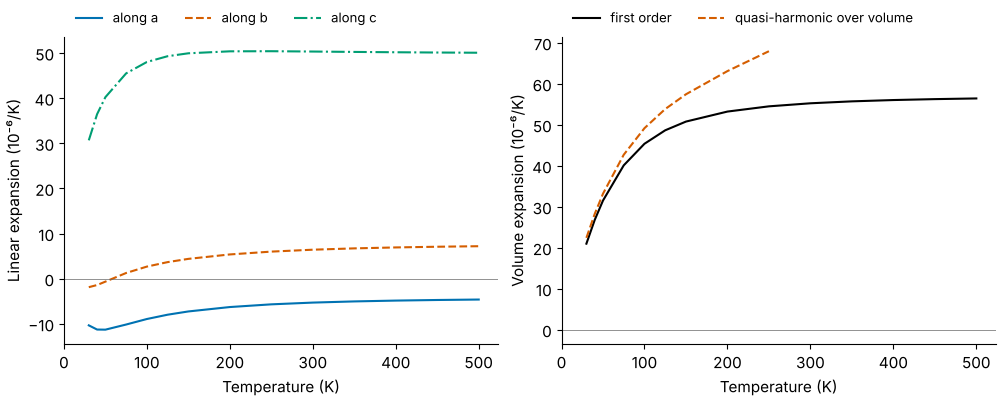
The coefficients of thermal expansion of S26, along the conventional cell's axes to first order (left) and of its volume (right). The first-order curves end before the strain from warming passes 1.7% in the mean or 3% in one direction. The quasi-harmonic curve ends where its least free energy leaves the volumes in the fit, or at 1,000 K.

#### The quasi-harmonic approximation over volume

At each of these volumes the cell's shape and the atoms were relaxed in the static potential, and the phonons were calculated again. Energies are in meV per atom, the static one being measured from the static minimum.

| Change (%) | Volume (Å³/atom) | Static energy | Static pressure (GPa) | Lowest mode (THz) | Mean (THz) | Phonons' free energy at 0 K | 300 K | 600 K | 900 K | In the fit |
| --- | --- | --- | --- | --- | --- | --- | --- | --- | --- | --- |
| −3.5 | 18.137 | 4.16 | 2.110 | 0.25 | 6.774 | 42.02 | −8.15 | −132.79 | −296.17 | yes |
| −2.0 | 18.419 | 1.31 | 1.143 | 0.25 | 6.697 | 41.54 | −9.59 | −135.56 | −300.29 | yes |
| −1.0 | 18.607 | 0.32 | 0.551 | 0.24 | 6.648 | 41.24 | −10.60 | −137.50 | −303.18 | yes |
| 0.0 | 18.795 | 0.00 | 0.000 | 0.24 | 6.601 | 40.95 | −11.66 | −139.56 | −306.26 | yes |
| 1.0 | 18.983 | 0.30 | −0.505 | 0.23 | 6.557 | 40.67 | −12.85 | −141.89 | −309.73 | yes |
| 2.0 | 19.171 | 1.16 | −0.953 | 0.22 | 6.521 | 40.45 | −13.84 | −143.84 | −312.64 | yes |
| 3.5 | 19.453 | 3.42 | −1.627 | 0.23 | 6.489 | 40.25 | −13.68 | −143.46 | −312.05 | no |
| 5.0 | 19.735 | 6.87 | −2.285 | 0.22 | 6.438 | 39.94 | −14.49 | −145.00 | −314.34 | no |
| 7.0 | 20.111 | 13.23 | −3.105 | 0.21 | 6.350 | 39.39 | −16.37 | −148.63 | −319.76 | no |
| 9.5 | 20.581 | 23.70 | −4.023 | 0.20 | 6.258 | 38.82 | −18.03 | −151.82 | −324.50 | no |

Modes that are imaginary or under 0.1 THz are left out of the sums, and take their entropy with them. So the fit uses the longest run of volumes round the static one in which a real lowest mode keeps a third of its frequency, the share that is left out changes by under 0.05%, the cell relaxed, and the results lie on smooth curves.

The static energy is fitted by a third-order Birch–Murnaghan curve, which gives the calculated pressures within 0.02 GPa, and the phonons' free energy by a parabola, which misses it at 300 K by at most 0.084 meV per atom. Their sum F is least at the equilibrium volume. There B = V·∂²F/∂V², α = (∂s/∂V)/B with s the entropy, and Cp = Cv + T·V·B·α².

| T (K) | Volume (Å³/atom) | B (GPa) | α volume (10⁻⁶/K) | The same to first order | Cp (J/(K mol of atoms)) |
| --- | --- | --- | --- | --- | --- |
| 0 | 18.8785 | 52.4 | 0.0 | 0.0 | 0.000 |
| 50 | 18.8948 | 51.4 | 33.2 | 31.5 | 7.400 |
| 75 | 18.9129 | 50.6 | 42.7 | 40.1 | 11.679 |
| 100 | 18.9346 | 49.7 | 49.2 | 45.4 | 14.706 |
| 125 | 18.9592 | 48.9 | 53.8 | 48.6 | 16.842 |
| 150 | 18.9855 | 48.0 | 57.4 | 50.8 | 18.405 |
| 200 | 19.0429 | 46.2 | 63.1 | 53.2 | 20.529 |
| 250 | 19.1054 | 44.4 | 67.9 | 54.5 | 21.921 |

By 300 K the least free energy has left the volumes in the fit, and no value is given.

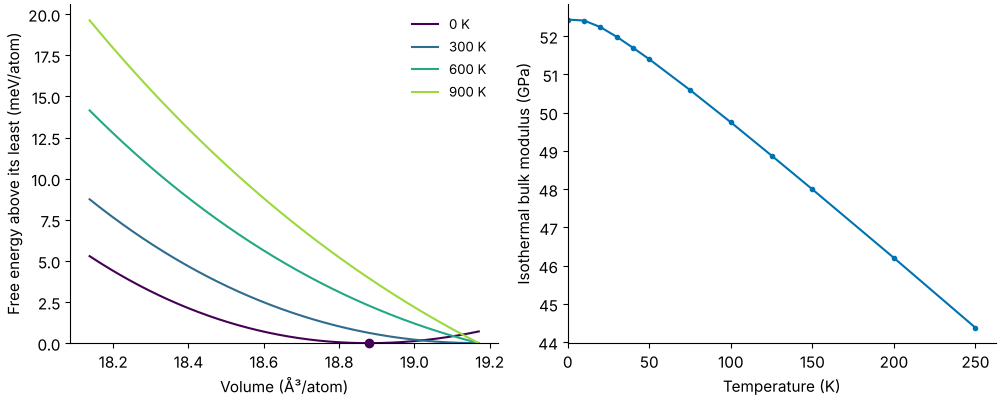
The fitted quasi-harmonic free energy of S26 against volume, each curve measured from its own lowest value, with a dot on each minimum that lies inside the range (left). The bulk modulus is the curvature at the minimum (right).

#### Error bars

The first-order calculation was repeated with a supercell of 972 atoms, a mesh of 14×6×4 and strains of ±1.0%. Its lowest mode is 0.32 THz. At 300 K the two runs give the following.

| Run | α along a (10⁻⁶/K) | along b | along c | α volume | γ = αBV/Cv | Static B (GPa) | Cp (J/(K mol of atoms)) | Entropy (J/(K mol of atoms)) |
| --- | --- | --- | --- | --- | --- | --- | --- | --- |
| Main | −5.30 | 6.42 | 50.32 | 55.23 | 1.49 | 52.84 | 22.75 | 32.27 |
| Repeated | −5.22 | 6.40 | 50.30 | 55.51 | 1.50 | 52.77 | 22.75 | 32.27 |

The route over volume ends at 250 K, so the two theories' difference there is carried to 300 K in proportion to the temperature.

| Value | Source | Arithmetic | Change |
| --- | --- | --- | --- |
| Volume expansion, first order (10⁻⁶/K) | supercell, mesh and strain | 55.51 − 55.23 | 0.28 |
| Volume expansion, first order (10⁻⁶/K) | the two theories | (67.93 − 54.48) × 300/250 | 16.14 |
| Grüneisen parameter, αBV/Cv | supercell, mesh and strain | 1.50 − 1.49 | 0.01 |
| Grüneisen parameter, αBV/Cv | the two theories | 16.14 × 0.0270, which is BV/Cv in 10⁶ K | 0.44 |
| Cp (J/(K mol of atoms)) | supercell, mesh and strain | 22.75 − 22.75 | 0.00 |
| Cp (J/(K mol of atoms)) | the expansion's bar | 2 × 16.14/66.08 × 0.63, which is Cp − Cv; 66.08 is the sum of the principal expansions without their signs | 0.31 |
| Vibrational entropy (J/(K mol of atoms)) | supercell, mesh and strain | 32.27 − 32.27 | 0.00 |
| Static bulk modulus (GPa) | supercell, mesh and strain | 52.77 − 52.84 | −0.07 |

A value's bar is the root of the sum of the squares of its changes, and at least one in the last place that is printed.

### The polymorph's values

| At 300 K | Value | Error bar | The bar covers |
| --- | --- | --- | --- |
| Volume expansion, first order (10⁻⁶/K) | 55.2 | ±16.1 | supercell, mesh and strain; the two theories |
| Grüneisen parameter, αBV/Cv | 1.49 | ±0.44 | supercell, mesh and strain; the two theories |
| Cp (J/(K mol of atoms)) | 22.75 | ±0.31 | supercell, mesh and strain; the expansion's bar |
| Vibrational entropy (J/(K mol of atoms)) | 32.27 | ±0.01 | supercell, mesh and strain |
| Static bulk modulus (GPa) | 52.8 | ±0.1 | supercell, mesh and strain |
| Cp (J/(g K)) | 0.405 | ±0.006 | supercell, mesh and strain; the expansion's bar |
| Debye temperature of the hot limit, from the mean square frequency (K) | 543 | not calculated | nothing |

The linear expansion of S26 at 300 K, to first order and in 10⁻⁶/K, is:

| Run | Along a | Along b | Along c | Least principal value | Middle | Greatest |
| --- | --- | --- | --- | --- | --- | --- |
| Main | −5.3 | 6.4 | 50.3 | −5.4 | 6.4 | 54.2 |
| Repeated with other settings | −5.2 | 6.4 | 50.3 | −5.4 | 6.4 | 54.5 |

As a test, six supercells were drawn from the harmonic phonons' own distribution of displacements, with zero-point motion. This is the rms force that the harmonic constants miss in them, as a share of the whole, at the first of 100, 300 and 600 K where it passes 40%. The test's supercell is smaller than the phonons', and has harmonic constants of its own. A large share need not shift an element's mean frequency much.

| T (K) | All atoms of S26 | O | Ti | Mn | Se |
| --- | --- | --- | --- | --- | --- |
| 300 | 38% | 37% | 30% | 59% | 33% |
| 600 | 67% | 71% | 40% | 88% | 42% |

No bar covers anharmonicity beyond the quasi-harmonic level or the functional's error. The potential has no spins, so magnetic order, its heat capacity and its coupling to the lattice are left out. In S26 67% of the rms force at 600 K isn't harmonic, so its values at that temperature and above are rough. For Mn in S26 59% of the rms force isn't harmonic at 300 K, so that element's motion is rough from there. No separate long-range electric term is added to the phonons, so the splitting of longitudinal from transverse optical modes is missing at Γ and rough near it. Values above room temperature assume that the phase survives. The electrons' heat capacity is left out.

## Thermal conductivity of the lattice of polymorph S26

The phonons here are calculated in the learned interatomic potential that was used for the structure search.

Phonons carry heat in two ways. Each mode travels as a particle until it is scattered, which gives κ = Σ c·v·v·τ/V from its heat capacity c, group velocity v and lifetime τ. Where branches lie closer together than their widths, heat also passes between them like a wave. That second part, the coherence, comes from the terms of the Green–Kubo formula that join two different branches at one wave vector, each weighted by a Lorentzian of their difference in frequency with the sum of their widths. It is negligible in simple crystals, but its share grows with temperature, and it can dominate in large or soft cells. Both need the modes' widths, and so the cubic part of the energy.

### Polymorph S26

The structure (18 atoms in the primitive cell) is at rest in the potential, and its harmonic constants come from a supercell of 2034 atoms.

#### How anharmonic it is

Six supercells were drawn at each temperature from the harmonic phonons' own distribution of displacements, with zero-point motion and without modes under 0.3 THz. The measure is the rms of the force that the harmonic constants miss, over the rms of the whole force. The test's supercell is smaller than the phonons', and has harmonic constants of its own. Perturbation theory is taken here to be rough where that passes 0.4.

| T (K) | All atoms | O | Ti | Mn | Se |
| --- | --- | --- | --- | --- | --- |
| 100 | 0.192 | 0.176 | 0.203 | 0.244 | 0.188 |
| 300 | 0.381 | 0.371 | 0.304 | 0.594 | 0.325 |
| 600 | 0.672 | 0.710 | 0.402 | 0.877 | 0.417 |

#### Third-order force constants

Each atom of the primitive cell was moved by ±0.03 Å along each axis, together with each atom within 6.11 Å of it, in a supercell of 108 atoms. That took 33,768 supercells. From the force F on a third atom, Φ = −[F(+,+) − F(+,−) − F(−,+) + F(−,−)]/(4h²), where h is the step. The constants were kept for the 27,642 ordered sets of three atoms, the first in the primitive cell, that all lie within that range of one another. They should not depend on the order of the three, and averaging over the orders changed them by 0.66%. They should also sum to zero over any one atom, since moving the whole crystal costs nothing. The cut-off breaks that rule slightly, and restoring it changed them by 0.85%.

#### Widths

A mode decays into two others, or merges with one, at a rate given by the golden rule, and its width is that rate over 2π. The sum runs over a mesh of 392 wave vectors, of which 120 are distinct, with tetrahedra for the conservation of energy. Natural isotopes add a width that doesn't depend on temperature. Widths here are full widths in THz, and a lifetime is τ = 1/(2π × width). These are the optical modes at Γ. The rule fails for a mode that is wider than its frequency, and overstates the isotopes' width in a flat branch. No separate long-range electric term is added to the phonons, so the splitting of longitudinal from transverse optical modes is missing at Γ and rough near it.

| Mode | THz | Width at 100 K | 300 K | 600 K | From isotopes | Lifetime at 300 K (ps) |
| --- | --- | --- | --- | --- | --- | --- |
| 4 | 1.35 | 0.0221 | 0.0744 | 0.1506 | 0.0002 | 2.13 |
| 5 | 1.37 | 0.0289 | 0.0968 | 0.1962 | 0.0001 | 1.64 |
| 6 | 1.45 | 0.0199 | 0.0712 | 0.1451 | 0.0002 | 2.23 |
| 7 | 1.53 | 0.0225 | 0.0742 | 0.1499 | 0.0001 | 2.14 |
| 8 | 1.71 | 0.0142 | 0.0506 | 0.1030 | 0.0001 | 3.14 |
| 9 | 1.84 | 0.0615 | 0.1962 | 0.3962 | 0.0003 | 0.810 |
| 10 | 2.00 | 0.0288 | 0.1053 | 0.2150 | 0.0007 | 1.50 |
| 11 | 2.32 | 0.1250 | 0.3782 | 0.7577 | 0.0010 | 0.420 |
| 12 | 2.43 | 0.1619 | 0.4831 | 0.9662 | 0.0004 | 0.329 |
| 13 | 2.63 | 0.0297 | 0.1058 | 0.2157 | 0.0001 | 1.50 |
| 14 | 2.85 | 0.0746 | 0.2431 | 0.4906 | 0.0014 | 0.651 |
| 15 | 2.98 | 0.0208 | 0.0666 | 0.1342 | 0.0016 | 2.33 |
| 16 | 3.27 | 0.1111 | 0.3568 | 0.7192 | 0.0025 | 0.443 |
| 17 | 3.29 | 0.0615 | 0.2083 | 0.4222 | 0.0023 | 0.755 |
| 18 | 3.38 | 0.0671 | 0.2259 | 0.4577 | 0.0015 | 0.700 |
| 19 | 3.46 | 0.0699 | 0.2254 | 0.4547 | 0.0024 | 0.699 |
| 20 | 3.92 | 0.0675 | 0.2210 | 0.4468 | 0.0006 | 0.718 |
| 21 | 3.95 | 0.0660 | 0.2021 | 0.4057 | 0.0006 | 0.785 |
| 22 | 3.97 | 0.0527 | 0.1679 | 0.3386 | 0.0014 | 0.940 |
| 23 | 4.08 | 0.0521 | 0.1663 | 0.3355 | 0.0024 | 0.944 |
| 24 | 4.31 | 0.1446 | 0.4301 | 0.8603 | 0.0034 | 0.367 |
| 25 | 4.58 | 0.0424 | 0.1635 | 0.3397 | 0.0002 | 0.972 |
| 26 | 4.77 | 0.1241 | 0.3817 | 0.7663 | 0.0041 | 0.412 |
| 27 | 4.83 | 0.1042 | 0.3187 | 0.6395 | 0.0093 | 0.485 |
| 28 | 4.87 | 0.1165 | 0.3332 | 0.6637 | 0.0046 | 0.471 |
| 29 | 5.02 | 0.0907 | 0.2669 | 0.5342 | 0.0017 | 0.593 |
| 30 | 5.03 | 0.0954 | 0.2753 | 0.5490 | 0.0025 | 0.573 |
| 31 | 5.22 | 0.0571 | 0.1735 | 0.3492 | 0.0057 | 0.888 |
| 32 | 5.33 | 0.0431 | 0.1256 | 0.2513 | 0.0028 | 1.24 |
| 33 | 5.53 | 0.0411 | 0.1177 | 0.2347 | 0.0047 | 1.30 |
| 34 | 5.55 | 0.0498 | 0.1446 | 0.2896 | 0.0048 | 1.07 |
| 35 | 5.55 | 0.0465 | 0.1349 | 0.2695 | 0.0061 | 1.13 |
| 36 | 5.83 | 0.0472 | 0.1348 | 0.2695 | 0.0010 | 1.17 |
| 37 | 6.00 | 0.0702 | 0.1920 | 0.3809 | 0.0013 | 0.823 |
| 38 | 6.16 | 0.0556 | 0.1922 | 0.3946 | 0.0012 | 0.823 |
| 39 | 6.31 | 0.0527 | 0.1551 | 0.3108 | 0.0008 | 1.02 |
| 40 | 6.90 | 0.0792 | 0.2266 | 0.4533 | 0.0163 | 0.655 |
| 41 | 7.25 | 0.2298 | 0.5985 | 1.1789 | 0.0191 | 0.258 |
| 42 | 7.42 | 0.1660 | 0.4293 | 0.8447 | 0.0059 | 0.366 |
| 43 | 7.98 | 0.0278 | 0.2077 | 0.5190 | 0.0048 | 0.749 |
| 44 | 8.60 | 0.1208 | 0.3445 | 0.6915 | 0.0106 | 0.448 |
| 45 | 9.87 | 0.1086 | 0.3604 | 0.7393 | 0.0026 | 0.438 |
| 46 | 9.89 | 0.1397 | 0.3446 | 0.6768 | 0.0015 | 0.460 |
| 47 | 11.66 | 0.1003 | 0.2780 | 0.5563 | 0.0032 | 0.566 |
| 48 | 11.98 | 0.2023 | 0.4800 | 0.9373 | 0.0120 | 0.324 |
| 49 | 14.49 | 0.1139 | 0.3196 | 0.6468 | 0.0044 | 0.491 |
| 50 | 14.87 | 0.1480 | 0.3877 | 0.7705 | 0.0007 | 0.410 |
| 51 | 15.48 | 0.3348 | 0.7845 | 1.5150 | 0.0001 | 0.203 |
| 52 | 18.50 | 1.1855 | 4.1717 | 8.5893 | 0.0025 | 0.0381 |
| 53 | 28.04 | 0.0175 | 0.0221 | 0.0355 | 0.0489 | 2.24 |
| 54 | 28.47 | 0.0022 | 0.0028 | 0.0046 | 0.0437 | 3.42 |

Over the whole mesh at 300 K, with the branches numbered by frequency and the means weighted by heat capacity:

| Branch | Mean THz | Heat capacity (kJ/(m³ K)) | Mean speed (km/s) | Mean width (THz) | Particle conductivity (mW/(m K)) |
| --- | --- | --- | --- | --- | --- |
| 1 | 1.04 | 40.6 | 0.686 | 0.1672 | 52.7 |
| 2 | 1.23 | 40.6 | 0.903 | 0.1382 | 109.0 |
| 3 | 1.58 | 40.5 | 1.009 | 0.0953 | 100.2 |
| 4 | 1.75 | 40.5 | 0.846 | 0.0959 | 30.5 |
| 5 | 1.90 | 40.5 | 0.815 | 0.0807 | 28.5 |
| 6 | 2.00 | 40.5 | 0.728 | 0.0874 | 23.5 |
| 7 | 2.16 | 40.4 | 0.902 | 0.0962 | 24.6 |
| 8 | 2.27 | 40.4 | 0.956 | 0.1211 | 25.9 |
| 9 | 2.43 | 40.3 | 0.833 | 0.1651 | 15.1 |
| 10 | 2.54 | 40.2 | 0.911 | 0.1489 | 15.9 |
| 11 | 2.69 | 40.2 | 0.836 | 0.2063 | 10.7 |
| 12 | 2.81 | 40.1 | 0.840 | 0.1515 | 13.5 |
| 13 | 2.92 | 40.1 | 0.808 | 0.1496 | 14.0 |
| 14 | 3.04 | 40.0 | 0.724 | 0.1512 | 9.2 |
| 15 | 3.23 | 39.9 | 0.804 | 0.1595 | 10.8 |
| 16 | 3.37 | 39.8 | 0.772 | 0.1940 | 8.6 |
| 17 | 3.50 | 39.8 | 0.798 | 0.2114 | 9.0 |
| 18 | 3.61 | 39.7 | 0.716 | 0.2063 | 7.3 |
| 19 | 3.74 | 39.6 | 0.824 | 0.2032 | 8.7 |
| 20 | 3.92 | 39.5 | 0.770 | 0.2314 | 7.3 |
| 21 | 4.11 | 39.4 | 0.632 | 0.2241 | 5.1 |
| 22 | 4.23 | 39.3 | 0.610 | 0.2190 | 4.6 |
| 23 | 4.36 | 39.2 | 0.572 | 0.2678 | 3.5 |
| 24 | 4.46 | 39.1 | 0.451 | 0.3791 | 1.6 |
| 25 | 4.76 | 38.9 | 0.564 | 0.2100 | 4.0 |
| 26 | 4.86 | 38.8 | 0.481 | 0.2541 | 2.7 |
| 27 | 4.99 | 38.7 | 0.511 | 0.2379 | 3.1 |
| 28 | 5.08 | 38.6 | 0.469 | 0.2355 | 2.7 |
| 29 | 5.17 | 38.6 | 0.486 | 0.2503 | 4.1 |
| 30 | 5.26 | 38.5 | 0.461 | 0.2658 | 2.1 |
| 31 | 5.38 | 38.4 | 0.471 | 0.2109 | 3.0 |
| 32 | 5.50 | 38.3 | 0.425 | 0.2110 | 2.2 |
| 33 | 5.62 | 38.2 | 0.403 | 0.1899 | 2.5 |
| 34 | 5.76 | 38.0 | 0.399 | 0.2002 | 2.1 |
| 35 | 5.85 | 38.0 | 0.397 | 0.2034 | 2.6 |
| 36 | 5.95 | 37.9 | 0.367 | 0.1851 | 1.9 |
| 37 | 6.08 | 37.7 | 0.440 | 0.2056 | 2.7 |
| 38 | 6.19 | 37.6 | 0.558 | 0.2099 | 4.9 |
| 39 | 6.48 | 37.3 | 0.790 | 0.2235 | 8.5 |
| 40 | 6.65 | 37.2 | 0.799 | 0.2516 | 8.6 |
| 41 | 7.13 | 36.7 | 0.745 | 0.3140 | 5.6 |
| 42 | 7.64 | 36.1 | 1.346 | 0.3386 | 21.3 |
| 43 | 8.63 | 34.9 | 1.337 | 0.2592 | 31.1 |
| 44 | 9.30 | 34.0 | 1.158 | 0.2984 | 33.9 |
| 45 | 9.82 | 33.3 | 1.366 | 0.3362 | 17.4 |
| 46 | 10.33 | 32.7 | 0.697 | 0.3926 | 3.4 |
| 47 | 11.79 | 30.6 | 0.588 | 0.3534 | 2.1 |
| 48 | 11.91 | 30.4 | 0.387 | 0.3664 | 1.2 |
| 49 | 13.65 | 27.8 | 1.720 | 0.4011 | 18.7 |
| 50 | 14.08 | 27.2 | 1.373 | 0.4184 | 11.0 |
| 51 | 17.94 | 21.2 | 3.458 | 0.6226 | 37.0 |
| 52 | 19.49 | 19.2 | 1.166 | 1.1872 | 4.1 |
| 53 | 27.86 | 9.6 | 0.415 | 0.1294 | 1.3 |
| 54 | 28.16 | 9.4 | 0.657 | 0.0897 | 4.1 |

The heat capacity comes to 1.95 MJ/(m³ K), and the last column to 0.790 W/(m K). The mean mode moves at 0.77 km/s and has a width of 0.23 THz, against a mean spacing between branches of 28.65/54 = 0.53 THz. Weighted by the particle conductivity, the median speed is 1.87 km/s, the median lifetime 1.5 ps and the median mean free path 2.5 nm.

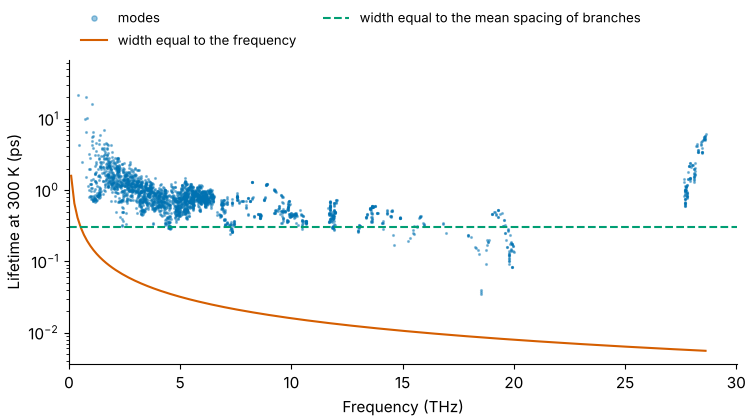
The lifetimes at 300 K of 2,500 modes of S26, picked at random from the mesh's distinct wave vectors. Modes below the dashed line overlap their neighbours, as do some above it where branches crowd. Below the solid line a mode would hardly oscillate, and none of those drawn lies there.

#### The conductivity

Conductivities are in W/(m K). x, y and z are the Cartesian axes in which the conventional cell's unit vectors are a = (1.000, 0.000, 0.000), b = (0.000, 1.000, 0.000), c = (−0.211, 0.000, 0.977).

| T (K) | xx | yy | zz | yz | xz | xy | Mean as particles | Mean between branches | Mean in total | Width ÷ frequency, capped at 100%, mean by heat capacity |
| --- | --- | --- | --- | --- | --- | --- | --- | --- | --- | --- |
| 50 | 3.803 | 6.513 | 2.066 | 0.000 | −0.410 | 0.000 | 4.031 | 0.096 | 4.127 | 0.8% |
| 100 | 1.730 | 3.787 | 0.971 | 0.000 | −0.229 | 0.000 | 1.956 | 0.207 | 2.163 | 1.7% |
| 150 | 1.229 | 3.055 | 0.710 | 0.000 | −0.182 | 0.000 | 1.392 | 0.273 | 1.665 | 2.6% |
| 200 | 1.006 | 2.648 | 0.596 | 0.000 | −0.160 | 0.000 | 1.104 | 0.313 | 1.417 | 3.4% |
| 300 | 0.801 | 2.148 | 0.497 | 0.000 | −0.140 | 0.000 | 0.790 | 0.359 | 1.148 | 5.0% |
| 400 | 0.707 | 1.839 | 0.455 | 0.000 | −0.129 | 0.000 | 0.617 | 0.383 | 1.000 | 6.6% |
| 500 | 0.653 | 1.628 | 0.434 | 0.000 | −0.123 | 0.000 | 0.506 | 0.399 | 0.905 | 8.2% |
| 600 | 0.619 | 1.475 | 0.423 | 0.000 | −0.118 | 0.000 | 0.429 | 0.410 | 0.839 | 9.7% |
| 750 | 0.586 | 1.309 | 0.415 | 0.000 | −0.112 | 0.000 | 0.349 | 0.421 | 0.770 | 12.1% |
| 900 | 0.565 | 1.191 | 0.412 | 0.000 | −0.108 | 0.000 | 0.295 | 0.428 | 0.723 | 14.5% |

At 300 K the principal values are 0.443, 0.855 and 2.15, and the terms between branches give 31% of the mean. From 300 to 600 K the mean goes as T to the power −0.45, where particles with a classical heat capacity would give −1. The value at 50 K hangs on few modes, and is the least sure.

With the heat capacity C, the mean conductivity gives the diffusivity κ/C, which sets how fast a change of temperature spreads, and the effusivity √(κC), which sets how much heat a surface takes up.

| T (K) | κ (W/(m K)) | C (MJ/(m³ K)) | Diffusivity (mm²/s) | Effusivity (W √s/(m² K)) |
| --- | --- | --- | --- | --- |
| 100 | 2.16 | 1.28 | 1.69 | 1660 |
| 300 | 1.15 | 1.95 | 0.588 | 1500 |
| 600 | 0.839 | 2.12 | 0.395 | 1330 |

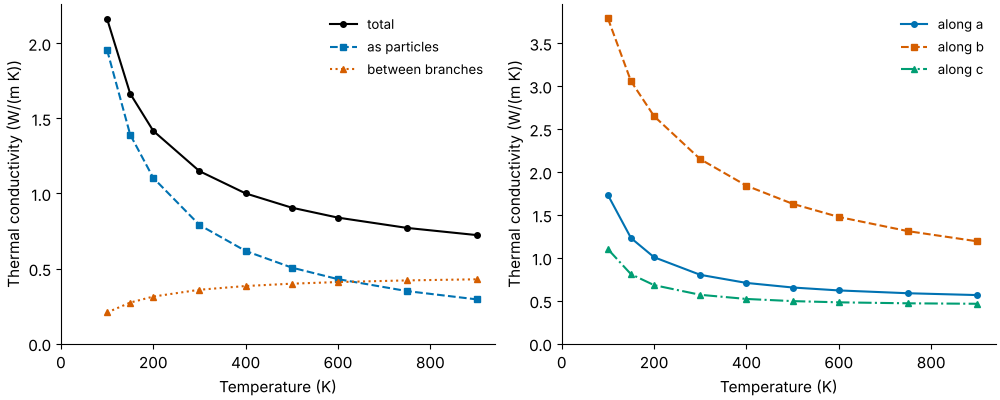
The lattice's thermal conductivity of S26, from the first run (on a mesh, with Lorentzian lines), as the mean over directions with its two parts (left), and in total along the conventional cell's axes (right).

#### Which phonons carry it

| Frequency (THz) | Particle conductivity at 300 K (mW/(m K)) |
| --- | --- |
| 0.00 to 1.43 | 259.7 |
| 1.43 to 2.87 | 190.3 |
| 2.87 to 4.30 | 84.8 |
| 4.30 to 5.73 | 33.2 |
| 5.73 to 7.16 | 34.2 |
| 7.16 to 8.60 | 37.9 |
| 8.60 to 10.03 | 65.9 |
| 10.03 to 11.46 | 4.3 |
| 11.46 to 12.90 | 3.4 |
| 12.90 to 14.33 | 20.7 |
| 14.33 to 15.76 | 14.0 |
| 15.76 to 17.20 | 19.6 |
| 17.20 to 18.63 | 7.6 |
| 18.63 to 20.06 | 8.9 |
| 20.06 to 21.49 | 0.0 |
| 21.49 to 22.93 | 0.0 |
| 22.93 to 24.36 | 0.0 |
| 24.36 to 25.79 | 0.0 |
| 25.79 to 27.23 | 0.0 |
| 27.23 to 28.66 | 5.5 |

| Mean free path up to (nm) | Share of the particle conductivity |
| --- | --- |
| 0.24 | 0.8% |
| 0.48 | 5.2% |
| 0.96 | 19.6% |
| 1.9 | 40.0% |
| 3.9 | 60.2% |
| 7.7 | 71.5% |
| 15 | 78.5% |
| 31 | 83.3% |
| 62 | 90.3% |

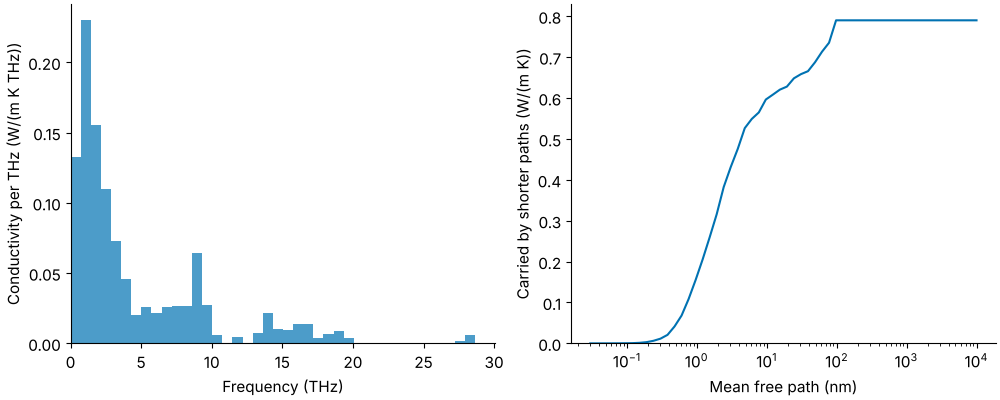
Which phonons of S26 carry the particle part of the conductivity at 300 K, by frequency (left) and accumulated over mean free path (right). Half of it comes from under 2.3 THz, and half from paths shorter than 2.5 nm.

Walls a distance L apart add a rate of about v/L to each mode. This is the mean conductivity with them, taking the terms between branches as unchanged, beside that of an isotopically pure crystal.

| T (K) | Large crystal | L = 10 nm | L = 30 nm | L = 100 nm | L = 1,000 nm | No isotopes |
| --- | --- | --- | --- | --- | --- | --- |
| 100 | 2.16 | 1.01 | 1.33 | 1.65 | 2.05 | 2.20 |
| 300 | 1.15 | 0.888 | 0.992 | 1.07 | 1.14 | 1.17 |
| 600 | 0.839 | 0.742 | 0.786 | 0.817 | 0.836 | 0.857 |

#### Convergence

At 300 K, as means over directions in W/(m K):

| Run | Wave vectors | Range of the constants (Å) | As particles | Between branches | Total |
| --- | --- | --- | --- | --- | --- |
| Main | 392 | 6.11 | 0.790 | 0.359 | 1.148 |
| Coarser mesh | 150 | 6.11 | 0.768 | 0.341 | 1.109 |
| Coarser mesh and shorter range | 150 | 5.01 | 0.849 | 0.336 | 1.185 |

The runs' differences give an error bar on the mean at 300 K. Where the finer mesh gives more, what a mesh misses is taken to go as its spacing.

| Source | Arithmetic | Change (W/(m K)) |
| --- | --- | --- |
| Mesh, carried on to an endless one | (1.148 − 1.109)/(∛(392/150) − 1) | 0.103 |
| Range of the constants | 1.185 − 1.109 | 0.076 |

The root of the sum of their squares is 0.128 W/(m K).

A finite mesh misses the longest sound waves, and relaxation times treat collisions that keep the crystal momentum as if they resisted the flow. Both tend to make the value too low, and leaving out four-phonon scattering and defects makes it too high.

### The polymorph's values

At 300 K the mean is 1.15 ± 0.13 W/(m K). That bar is the mean's alone, and covers the mesh and the range of the third-order constants, but those constants weren't tested against DFT for S26. It doesn't cover the harmonic supercell's size, four-phonon scattering, the shift of frequencies with temperature or defects, which may matter more.

At 300 K S26 conducts 0.801, 2.15 and 0.568 W/(m K) along its conventional axes a, b and c. Half of its particle part comes from mean free paths under 2.5 nm, and grains of 30 nm would bring the mean down to 0.992 W/(m K).

A screw axis or glide plane pairs bands on the zone's faces. Where the mesh has points there, their heat can be counted as coherence, so that share may be too high and the particle part too low. The total is hardly affected, but the figures for grains and free paths rest on the particle part. This is the lattice's part alone. If it is a metal, as in the DFT that relaxed it, the electrons carry heat too and scatter the phonons, and both are left out. The potential has no spins, so magnetic order, its heat capacity and its coupling to the lattice are left out. In S26 67% of the rms force at 600 K isn't harmonic, so its values at that temperature and above are rough. For Mn in S26 59% of the rms force isn't harmonic at 300 K, so that element's motion is rough from there. No separate long-range electric term is added to the phonons, so the splitting of longitudinal from transverse optical modes is missing at Γ and rough near it. The values are for a perfect crystal, and assume that the phase survives at each temperature.

The mesh misses the longest sound waves, which its part of the bar doesn't cover. In other structures that left the conductivity too low as a rule, most of all when cold. The Lorentzian lines also overstate the terms between branches, by up to 1% of the mean at 300 K in a rough test with damped oscillators, and by more when hot.

## Inelastic neutron scattering of polymorph S26

The phonons here are calculated in the learned interatomic potential that was used for the structure search.

A neutron that creates a phonon loses that phonon's energy, so the scattering at each momentum transfer Q maps the spectrum. For one mode of angular frequency ω and eigenvector e, the strength is |Σ b·exp(−Q·U·Q/2)·(Q·e)/√m|²·(n + 1)·ħ/(2ω). Σ runs over the primitive cell's N atoms, b is the natural element's coherent scattering length in pymatgen's table, U the atom's mean square displacement, m its mass and n the mode's occupation. The dynamical matrix is taken at Q with the atoms' positions in its phases, so e already holds the phase factor through which the atoms interfere. S(Q, E) is the sum of the strengths in an energy bin, averaged over the directions of Q, and divided by N and by the bin's width. Modes under 0.1 THz are left out.

### Polymorph S26

The phonons are the learned potential's, from a supercell of 2034 atoms. In each of 40 shells of Q, 0.25 1/Å thick, 100 vectors were drawn at random. The table gives S(Q, E) in thousandths of fm² per meV and atom, averaged over ranges of Q in 1/Å. Empty rows are skipped. Below the optical modes the scattering comes from few of the vectors, and is the least sure. Warming fills the low modes, but its thermal factor also weakens every one-phonon line, so the warm spectrum can lie under the cold one at high energies.

| Energy (meV) | 20 K, Q 0 to 2 | 20 K, Q 2 to 4 | 20 K, Q 4 to 6 | 20 K, Q 6 to 8 | 20 K, Q 8 to 10 | 300 K, Q 2 to 10 |
| --- | --- | --- | --- | --- | --- | --- |
| 0.0 to 2.6 | 4.8 | 13.3 | 10.5 | 37.6 | 27.8 | 147.1 |
| 2.6 to 5.2 | 3.6 | 39.3 | 83.8 | 145.7 | 226.9 | 409.3 |
| 5.2 to 7.9 | 4.4 | 45.8 | 108.9 | 191.4 | 334.7 | 410.7 |
| 7.9 to 10.5 | 6.5 | 50.4 | 116.7 | 225.8 | 357.1 | 360.6 |
| 10.5 to 13.1 | 5.5 | 35.6 | 95.0 | 175.3 | 263.0 | 229.1 |
| 13.1 to 15.7 | 4.5 | 32.8 | 86.1 | 146.9 | 227.5 | 169.0 |
| 15.7 to 18.4 | 3.7 | 24.8 | 67.0 | 119.2 | 184.8 | 117.7 |
| 18.4 to 21.0 | 2.7 | 22.6 | 57.7 | 98.0 | 158.7 | 91.5 |
| 21.0 to 23.6 | 3.4 | 25.2 | 68.0 | 121.3 | 177.5 | 100.9 |
| 23.6 to 26.2 | 3.5 | 23.3 | 61.9 | 111.2 | 157.9 | 81.6 |
| 26.2 to 28.8 | 1.3 | 7.6 | 21.6 | 40.9 | 52.8 | 27.9 |
| 28.8 to 31.5 | 0.6 | 4.7 | 10.9 | 19.9 | 29.6 | 14.0 |
| 31.5 to 34.1 | 0.4 | 2.2 | 5.3 | 9.9 | 14.7 | 6.6 |
| 34.1 to 36.7 | 0.7 | 5.1 | 12.5 | 22.6 | 32.8 | 13.6 |
| 36.7 to 39.3 | 0.4 | 2.3 | 6.5 | 11.2 | 17.8 | 6.9 |
| 39.3 to 41.9 | 1.1 | 6.1 | 14.3 | 25.4 | 34.6 | 14.2 |
| 41.9 to 44.6 | 0.5 | 3.4 | 8.9 | 18.1 | 25.3 | 9.7 |
| 47.2 to 49.8 | 1.1 | 7.0 | 17.0 | 31.4 | 41.1 | 17.4 |
| 52.4 to 55.1 | 0.2 | 1.0 | 2.7 | 4.2 | 8.4 | 3.1 |
| 55.1 to 57.7 | 0.4 | 3.2 | 7.7 | 14.3 | 21.8 | 8.8 |
| 57.7 to 60.3 | 0.3 | 2.1 | 5.0 | 9.8 | 14.7 | 5.9 |
| 60.3 to 62.9 | 0.1 | 0.8 | 1.9 | 2.8 | 4.6 | 1.9 |
| 62.9 to 65.5 | 0.1 | 0.9 | 1.5 | 3.1 | 4.8 | 1.9 |
| 65.5 to 68.2 | 0.0 | 0.3 | 1.1 | 1.6 | 2.3 | 1.0 |
| 68.2 to 70.8 | 0.0 | 0.3 | 0.6 | 0.9 | 1.6 | 0.6 |
| 70.8 to 73.4 | 0.0 | 0.3 | 0.5 | 1.1 | 1.8 | 0.7 |
| 73.4 to 76.0 | 0.0 | 0.3 | 0.6 | 1.1 | 2.0 | 0.7 |
| 76.0 to 78.7 | 0.2 | 1.2 | 2.6 | 6.0 | 7.8 | 3.3 |
| 78.7 to 81.3 | 0.3 | 1.5 | 4.1 | 6.1 | 10.5 | 4.1 |
| 81.3 to 83.9 | 0.5 | 1.9 | 5.7 | 12.0 | 15.1 | 6.3 |
| 112.7 to 115.4 | 0.3 | 1.5 | 4.5 | 8.0 | 10.7 | 3.6 |
| 115.4 to 118.0 | 0.3 | 1.7 | 5.3 | 8.3 | 11.6 | 3.9 |
| 118.0 to 120.6 | 0.0 | 0.2 | 0.5 | 0.8 | 1.6 | 0.5 |

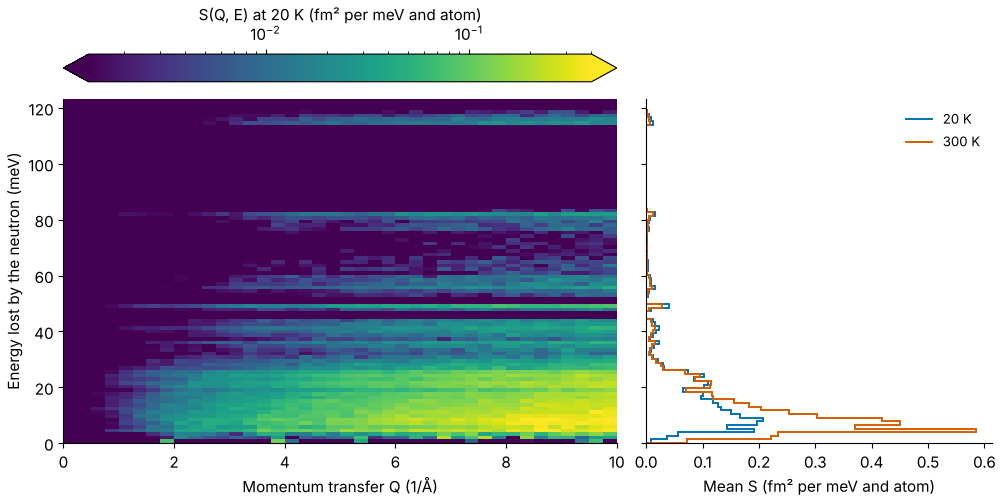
The coherent one-phonon scattering by a powder of S26 at 20 K (left, on a logarithmic scale), and its mean over Q from 2 to 10 1/Å at two temperatures (right). The speckle comes from sampling 100 vectors in each shell of Q.

These are the peaks of the mean spectrum at 20 K. A peak is a bin, 1.31 meV wide, that stands over three combined standard errors above the dip between it and any higher one. The search starts after the first bin that lies wholly above 0.1 THz, and at most the ten highest are listed.

| Energy (meV) | THz | S (fm² per meV and atom) | Standard error of S over ten batches of directions |
| --- | --- | --- | --- |
| 4.6 | 1.11 | 0.1907 | ±0.0041 |
| 8.5 | 2.06 | 0.2076 | ±0.0029 |
| 21.6 | 5.23 | 0.1105 | ±0.0016 |
| 24.3 | 5.86 | 0.1021 | ±0.0018 |
| 36.0 | 8.72 | 0.0222 | ±0.0011 |
| 41.3 | 9.98 | 0.0232 | ±0.0007 |
| 49.2 | 11.89 | 0.0399 | ±0.0009 |
| 55.7 | 13.47 | 0.0149 | ±0.0005 |
| 81.9 | 19.81 | 0.0161 | ±0.0009 |
| 114.7 | 27.73 | 0.0124 | ±0.0005 |

### Limits

As a test, six supercells were drawn from the harmonic phonons' own distribution of displacements, with zero-point motion. This is the rms force that the harmonic constants miss in them, as a share of the whole, at the first of 100, 300 and 600 K where it passes 40%. The test's supercell is smaller than the phonons', and has harmonic constants of its own. A large share need not shift an element's mean frequency much.

| T (K) | All atoms of S26 | O | Ti | Mn | Se |
| --- | --- | --- | --- | --- | --- |
| 300 | 38% | 37% | 30% | 59% | 33% |
| 600 | 67% | 71% | 40% | 88% | 42% |

The bars cover the sampling alone. Incoherent scattering, absorption, scattering by several phonons and the modes' widths are left out, as is which Q and E an instrument can reach. In S26 67% of the rms force at 600 K isn't harmonic, so its values at that temperature and above are rough. For Mn in S26 59% of the rms force isn't harmonic at 300 K, so that element's motion is rough from there. No separate long-range electric term is added to the phonons, so the splitting of longitudinal from transverse optical modes is missing at Γ and rough near it. The potential has no spins, and magnetic scattering is left out.

## Powder patterns and thermal motion of polymorph S26

DFT here is VASP in r²SCAN+rVV10.

The phonons here are calculated in the learned interatomic potential that was used for the structure search.

A powder pattern is how a laboratory would recognise the phase. The lines' places follow from the cell by Bragg's law, λ = 2d sin θ, and their strengths from the structure factor F = Σ f·exp(−2π² g·U·g)·exp(2πi g·r), summed over the atoms. Here g is the reciprocal vector of length 1/d, r an atom's place, U its tensor of mean square displacements, and f its scattering strength. For X-rays f starts at the atomic number and falls with sin θ/λ, and for neutrons it's a fixed length, which doesn't grow with the atomic number. Both come from standard tables for neutral, natural atoms. The wavelength is set to λ = 1.5406 Å (copper Kα₁) throughout.

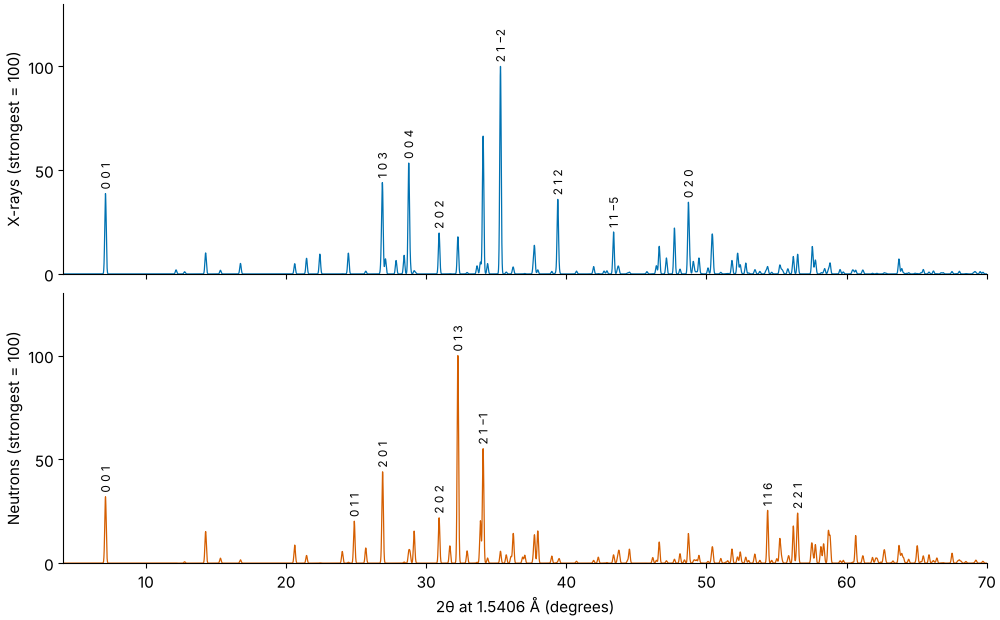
The calculated powder pattern of S26, for X-rays (top) and neutrons (bottom). Lines are given a full width of 0.12°, and some strong peaks are labelled, in the conventional cell of S26, by the reflection that adds the most at their top.

### Polymorph S26

DFT's static cell, in P2_1/m, has a = 7.442, b = 3.726 and c = 12.496 Å, with α = 90.0°, β = 102.2° and γ = 90.0°. The thermal strain comes from the learned potential's phonons in twelve strained cells. To first order it is the elastic compliance times Σ E·γ/V, where E is a mode's energy with its zero-point part, γ its Grüneisen tensor and V the volume. At 300 K that gives −0.09%, 0.28% and 1.47% along a, b and c. The cell then has a = 7.435, b = 3.736 and c = 12.681 Å, with α = 90.0°, β = 101.9° and γ = 90.0°, which is 1.8% larger in volume. The fractional coordinates are left as DFT's.

#### Thermal motion

An atom of mass m has U = Σ E·e·e*/(m·ω²), averaged over the mesh's wave vectors and summed over the branches, where E is a mode's energy with its zero-point part and e the atom's part of its eigenvector. These come from the learned potential's harmonic phonons, on a mesh of 18×10×6. A finite mesh misses a little of the longest waves' motion. At 300 K the distinct sites have the following, in Å², with B = 8π²U for the mean.

| Element and Wyckoff letter | x | y | z | Least U | Middle | Greatest | Mean U | B |
| --- | --- | --- | --- | --- | --- | --- | --- | --- |
| O e | 0.4042 | 0.7500 | 0.9434 | 0.0057 | 0.0090 | 0.0217 | 0.0121 | 0.96 |
| O e | 0.1942 | 0.2500 | 0.0577 | 0.0106 | 0.0176 | 0.0243 | 0.0175 | 1.38 |
| Ti e | 0.6653 | 0.7500 | 0.0315 | 0.0053 | 0.0074 | 0.0106 | 0.0078 | 0.61 |
| Mn e | 0.1651 | 0.2500 | 0.2098 | 0.0113 | 0.0134 | 0.0142 | 0.0130 | 1.02 |
| Mn e | 0.6835 | 0.2500 | 0.2692 | 0.0091 | 0.0106 | 0.0461 | 0.0219 | 1.73 |
| Se e | 0.0953 | 0.2500 | 0.7842 | 0.0075 | 0.0080 | 0.0116 | 0.0090 | 0.71 |
| Se e | 0.3041 | 0.2500 | 0.4267 | 0.0093 | 0.0114 | 0.0152 | 0.0120 | 0.94 |
| Se e | 0.5602 | 0.2500 | 0.7316 | 0.0079 | 0.0093 | 0.0178 | 0.0117 | 0.92 |
| Se e | 0.1586 | 0.7500 | 0.5096 | 0.0084 | 0.0095 | 0.0200 | 0.0127 | 1.00 |

| T (K) | Mean U of O | Mean U of Ti | Mean U of Mn | Mean U of Se |
| --- | --- | --- | --- | --- |
| 0 | 0.0042 | 0.0018 | 0.0029 | 0.0020 |
| 100 | 0.0065 | 0.0032 | 0.0064 | 0.0042 |
| 200 | 0.0104 | 0.0054 | 0.0118 | 0.0077 |
| 300 | 0.0148 | 0.0078 | 0.0174 | 0.0113 |
| 400 | 0.0193 | 0.0102 | 0.0231 | 0.0150 |
| 600 | 0.0285 | 0.0152 | 0.0345 | 0.0224 |
| 900 | 0.0423 | 0.0226 | 0.0517 | 0.0335 |

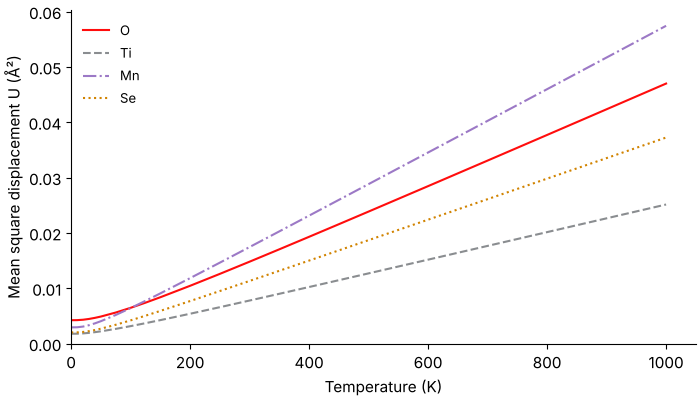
The harmonic mean square displacement along one direction in S26, averaged over directions and over each element's atoms. What remains at 0 K is zero-point motion.

#### The strongest X-ray line, worked through

For 2 1 −2, d = 2.5405 Å, so 2θ = 35.30° and sin θ/λ = 0.1968 per Å. Each element's sum is over its atoms in the calculated cell of 18, and holds their phases and thermal factors.

| Element | f (electrons) | Sum, real part | Imaginary part |
| --- | --- | --- | --- |
| O | 5.68 | 2.787 | 0.000 |
| Ti | 16.14 | −1.943 | 0.000 |
| Mn | 19.12 | −2.732 | 0.000 |
| Se | 27.08 | −6.762 | 0.000 |

Adding f times each sum gives |F| = 250.9 electrons. The line's strength is |F|² times the number of equivalent reflections, 4, times the Lorentz and polarisation factor (1 + cos²2θ)/(sin²θ·cos θ) = 19.0. Neutrons have the same form without the factor 1 + cos²2θ.

#### Lines

From 2θ = 3.1° to 70°, 143 distinct reflections reach 1% of the strongest for X-rays or for neutrons. Reflections that overlap are listed apart.

| h k l | d (Å) | 2θ (°) | Equivalents | X-ray F (electrons) | X-ray strength (strongest = 100) | Neutron F (fm) | Neutron strength (strongest = 100) |
| --- | --- | --- | --- | --- | --- | --- | --- |
| 0 0 1 | 12.4094 | 7.12 | 2 | 42.4 | 38.8 | 14.6 | 32.0 |
| 1 0 0 | 7.2763 | 12.15 | 2 | 16.3 | 1.9 | 1.2 | 0.1 |
| 1 0 −1 | 6.9299 | 12.76 | 2 | 12.6 | 1.1 | 3.7 | 0.7 |
| 0 0 2 | 6.2047 | 14.26 | 2 | 43.7 | 10.1 | 20.1 | 15.2 |
| 1 0 1 | 5.7793 | 15.32 | 2 | 19.7 | 1.8 | 8.5 | 2.4 |
| 1 0 −2 | 5.2891 | 16.75 | 2 | 36.5 | 5.1 | 7.6 | 1.6 |
| 1 0 2 | 4.3041 | 20.62 | 2 | 44.6 | 4.9 | 21.8 | 8.7 |
| 0 0 3 | 4.1365 | 21.46 | 2 | 57.5 | 7.6 | 14.8 | 3.7 |
| 1 0 −3 | 3.9635 | 22.41 | 2 | 67.6 | 9.6 | 3.0 | 0.1 |
| 2 0 −1 | 3.7030 | 24.01 | 2 | 7.3 | 0.1 | 20.3 | 5.6 |
| 2 0 0 | 3.6382 | 24.45 | 2 | 75.9 | 10.0 | 5.7 | 0.4 |
| 0 1 1 | 3.5774 | 24.87 | 4 | 2.6 | 0.0 | 28.1 | 20.2 |
| 2 0 −2 | 3.4649 | 25.69 | 2 | 29.2 | 1.3 | 24.7 | 7.3 |
| 1 1 0 | 3.3236 | 26.80 | 4 | 49.1 | 6.9 | 3.2 | 0.2 |
| 1 0 3 | 3.3149 | 26.87 | 2 | 155.4 | 34.5 | 35.7 | 14.0 |
| 2 0 1 | 3.3120 | 26.90 | 2 | 73.7 | 7.7 | 53.0 | 30.9 |
| 1 1 −1 | 3.2886 | 27.09 | 4 | 50.9 | 7.3 | 1.3 | 0.0 |
| 0 1 2 | 3.2006 | 27.85 | 4 | 49.5 | 6.5 | 1.6 | 0.1 |
| 1 1 1 | 3.1375 | 28.42 | 4 | 59.5 | 9.0 | 5.3 | 0.6 |
| 0 0 4 | 3.1023 | 28.75 | 2 | 205.8 | 52.4 | 23.1 | 5.2 |
| 1 0 −4 | 3.0926 | 28.85 | 2 | 64.7 | 5.1 | 22.2 | 4.7 |
| 2 0 −3 | 3.0622 | 29.14 | 2 | 35.4 | 1.5 | 40.4 | 15.4 |
| 2 0 2 | 2.8897 | 30.92 | 2 | 136.4 | 19.7 | 50.9 | 21.8 |
| 1 1 2 | 2.8214 | 31.69 | 4 | 7.3 | 0.1 | 22.7 | 8.3 |
| 0 1 3 | 2.7726 | 32.26 | 4 | 96.3 | 17.9 | 80.1 | 100.0 |
| 1 1 −3 | 2.7186 | 32.92 | 4 | 19.4 | 0.7 | 19.9 | 5.9 |
| 1 0 4 | 2.6629 | 33.63 | 2 | 66.5 | 3.9 | 7.4 | 0.4 |
| 2 0 −4 | 2.6446 | 33.87 | 2 | 80.7 | 5.7 | 53.5 | 20.4 |
| 2 1 −1 | 2.6300 | 34.06 | 4 | 196.7 | 66.4 | 62.5 | 55.2 |
| 2 1 0 | 2.6065 | 34.38 | 4 | 54.5 | 5.0 | 13.3 | 2.5 |
| 2 1 −2 | 2.5405 | 35.30 | 4 | 250.9 | 100.0 | 20.8 | 5.7 |
| 1 0 −5 | 2.5123 | 35.71 | 2 | 34.2 | 0.9 | 24.9 | 4.0 |
| 2 0 3 | 2.4896 | 36.05 | 2 | 3.3 | 0.0 | 22.1 | 3.1 |
| 2 1 1 | 2.4784 | 36.22 | 4 | 38.6 | 2.2 | 29.2 | 10.8 |
| 3 0 −1 | 2.4783 | 36.22 | 2 | 13.5 | 0.1 | 19.9 | 2.5 |
| 3 0 −2 | 2.4353 | 36.88 | 2 | 7.2 | 0.0 | 21.8 | 2.9 |
| 3 0 0 | 2.4254 | 37.03 | 2 | 17.6 | 0.2 | 25.1 | 3.8 |
| 0 1 4 | 2.3868 | 37.66 | 4 | 60.7 | 5.1 | 16.0 | 3.0 |
| 1 1 −4 | 2.3823 | 37.73 | 4 | 92.0 | 11.6 | 32.7 | 12.5 |
| 2 1 −3 | 2.3683 | 37.96 | 4 | 38.1 | 2.0 | 36.7 | 15.5 |
| 3 0 −3 | 2.3100 | 38.96 | 2 | 43.5 | 1.2 | 24.9 | 3.4 |
| 2 1 2 | 2.2857 | 39.39 | 4 | 169.3 | 35.8 | 6.9 | 0.5 |
| 2 0 −5 | 2.2803 | 39.49 | 2 | 40.6 | 1.0 | 20.0 | 2.1 |
| 1 0 5 | 2.2139 | 40.72 | 2 | 48.4 | 1.4 | 13.4 | 0.9 |
| 2 0 4 | 2.1521 | 41.95 | 2 | 80.9 | 3.5 | 16.6 | 1.3 |
| 3 0 −4 | 2.1359 | 42.28 | 2 | 17.9 | 0.2 | 24.6 | 2.9 |
| 3 0 2 | 2.1161 | 42.69 | 2 | 51.5 | 1.4 | 4.5 | 0.1 |
| 1 0 −6 | 2.1067 | 42.89 | 2 | 54.1 | 1.5 | 7.7 | 0.3 |
| 1 1 −5 | 2.0848 | 43.37 | 4 | 141.8 | 20.2 | 21.0 | 4.0 |
| 2 1 3 | 2.0717 | 43.66 | 4 | 48.5 | 2.3 | 15.6 | 2.2 |
| 0 0 6 | 2.0682 | 43.73 | 2 | 72.4 | 2.6 | 25.0 | 2.8 |
| 0 1 5 | 2.0673 | 43.75 | 4 | 15.8 | 0.2 | 15.0 | 2.0 |
| 3 1 −1 | 2.0653 | 43.80 | 4 | 6.1 | 0.0 | 14.5 | 1.9 |
| 3 1 −2 | 2.0401 | 44.37 | 4 | 22.0 | 0.5 | 11.7 | 1.2 |
| 3 1 0 | 2.0343 | 44.50 | 4 | 30.3 | 0.9 | 27.7 | 6.7 |
| 2 0 −6 | 1.9817 | 45.75 | 2 | 49.8 | 1.1 | 2.8 | 0.0 |
| 3 1 −3 | 1.9647 | 46.17 | 4 | 10.9 | 0.1 | 18.1 | 2.7 |
| 3 1 1 | 1.9544 | 46.42 | 4 | 67.8 | 4.0 | 13.0 | 1.4 |
| 2 1 −5 | 1.9464 | 46.63 | 4 | 123.1 | 12.9 | 34.4 | 9.5 |
| 3 0 3 | 1.9264 | 47.14 | 2 | 135.9 | 7.7 | 17.1 | 1.1 |
| 1 1 5 | 1.9046 | 47.71 | 4 | 165.2 | 22.1 | 15.6 | 1.9 |
| 1 0 6 | 1.8898 | 48.11 | 2 | 76.3 | 2.3 | 34.5 | 4.5 |
| 2 0 5 | 1.8782 | 48.43 | 2 | 2.3 | 0.0 | 20.4 | 1.6 |
| 0 2 0 | 1.8680 | 48.71 | 2 | 292.5 | 33.1 | 61.3 | 14.0 |
| 2 1 4 | 1.8648 | 48.80 | 4 | 89.5 | 6.2 | 12.0 | 1.1 |
| 4 0 −1 | 1.8555 | 49.06 | 2 | 124.8 | 5.9 | 2.7 | 0.0 |
| 3 1 −4 | 1.8543 | 49.09 | 4 | 9.0 | 0.1 | 12.3 | 1.1 |
| 4 0 −2 | 1.8515 | 49.17 | 2 | 52.7 | 1.1 | 16.8 | 1.0 |
| 0 2 1 | 1.8472 | 49.29 | 4 | 36.3 | 1.0 | 14.5 | 1.5 |
| 3 1 2 | 1.8413 | 49.46 | 4 | 101.4 | 7.7 | 22.7 | 3.7 |
| 4 0 0 | 1.8191 | 50.11 | 2 | 89.4 | 2.9 | 15.4 | 0.8 |
| 1 0 −7 | 1.8102 | 50.37 | 2 | 152.7 | 8.4 | 30.7 | 3.3 |
| 0 1 6 | 1.8095 | 50.39 | 4 | 45.4 | 1.5 | 5.0 | 0.2 |
| 4 0 −3 | 1.8079 | 50.44 | 2 | 194.7 | 13.5 | 41.5 | 6.1 |
| 0 2 2 | 1.7887 | 51.02 | 4 | 33.3 | 0.8 | 18.0 | 2.2 |
| 0 0 7 | 1.7728 | 51.51 | 2 | 28.0 | 0.3 | 18.6 | 1.2 |
| 3 0 −6 | 1.7630 | 51.81 | 2 | 136.2 | 6.2 | 44.0 | 6.5 |
| 2 1 −6 | 1.7507 | 52.21 | 4 | 109.2 | 7.9 | 20.8 | 2.9 |
| 4 0 1 | 1.7489 | 52.26 | 2 | 101.5 | 3.4 | 8.1 | 0.2 |
| 3 0 4 | 1.7445 | 52.41 | 2 | 115.6 | 4.4 | 40.3 | 5.4 |
| 4 0 −4 | 1.7325 | 52.80 | 2 | 127.6 | 5.2 | 29.6 | 2.9 |
| 3 1 −5 | 1.7262 | 53.01 | 4 | 27.1 | 0.5 | 14.1 | 1.3 |
| 1 2 2 | 1.7136 | 53.43 | 4 | 35.8 | 0.8 | 20.8 | 2.8 |
| 3 1 3 | 1.7122 | 53.47 | 4 | 48.3 | 1.5 | 17.9 | 2.1 |
| 0 2 3 | 1.7025 | 53.80 | 4 | 44.5 | 1.2 | 14.6 | 1.4 |
| 1 2 −3 | 1.6898 | 54.24 | 4 | 49.3 | 1.5 | 1.5 | 0.0 |
| 1 1 6 | 1.6863 | 54.36 | 4 | 75.9 | 3.5 | 63.9 | 25.4 |
| 2 1 5 | 1.6781 | 54.65 | 4 | 36.9 | 0.8 | 14.7 | 1.3 |
| 2 2 −1 | 1.6678 | 55.01 | 4 | 2.3 | 0.0 | 18.7 | 2.1 |
| 4 1 −1 | 1.6618 | 55.23 | 4 | 66.8 | 2.6 | 43.0 | 11.2 |
| 2 2 0 | 1.6618 | 55.23 | 4 | 51.6 | 1.5 | 6.4 | 0.2 |
| 4 1 −2 | 1.6590 | 55.33 | 4 | 49.8 | 1.4 | 22.8 | 3.1 |
| 4 0 2 | 1.6560 | 55.44 | 2 | 60.9 | 1.1 | 8.7 | 0.2 |
| 1 0 7 | 1.6462 | 55.80 | 2 | 90.8 | 2.3 | 18.2 | 1.0 |
| 2 2 −2 | 1.6443 | 55.87 | 4 | 26.1 | 0.4 | 23.1 | 3.2 |
| 4 0 −5 | 1.6365 | 56.16 | 2 | 74.8 | 1.6 | 12.6 | 0.5 |
| 4 1 0 | 1.6355 | 56.20 | 4 | 113.3 | 7.2 | 54.5 | 17.5 |
| 1 1 −7 | 1.6290 | 56.44 | 4 | 9.0 | 0.0 | 30.8 | 5.6 |
| 1 2 3 | 1.6274 | 56.50 | 4 | 114.4 | 7.2 | 33.2 | 6.5 |
| 2 2 1 | 1.6271 | 56.51 | 4 | 61.9 | 2.1 | 51.1 | 15.3 |
| 0 1 7 | 1.6016 | 57.50 | 4 | 18.8 | 0.2 | 36.0 | 7.4 |
| 0 2 4 | 1.6003 | 57.55 | 4 | 153.1 | 12.4 | 22.1 | 2.8 |
| 1 2 −4 | 1.5990 | 57.60 | 4 | 46.5 | 1.1 | 20.4 | 2.4 |
| 3 0 −7 | 1.5962 | 57.71 | 2 | 88.1 | 2.0 | 2.0 | 0.0 |
| 2 2 −3 | 1.5947 | 57.77 | 4 | 27.2 | 0.4 | 38.6 | 8.4 |
| 3 1 −6 | 1.5944 | 57.78 | 4 | 101.9 | 5.5 | 9.5 | 0.5 |
| 1 0 −8 | 1.5851 | 58.15 | 2 | 7.7 | 0.0 | 48.5 | 6.6 |
| 4 1 1 | 1.5840 | 58.20 | 4 | 35.3 | 0.6 | 18.3 | 1.9 |
| 3 1 4 | 1.5807 | 58.33 | 4 | 12.2 | 0.1 | 24.5 | 3.4 |
| 3 0 5 | 1.5797 | 58.37 | 2 | 49.1 | 0.6 | 47.7 | 6.3 |
| 2 1 −7 | 1.5780 | 58.44 | 4 | 67.1 | 2.3 | 11.3 | 0.7 |
| 4 1 −4 | 1.5717 | 58.69 | 4 | 63.0 | 2.0 | 52.0 | 14.9 |
| 2 2 2 | 1.5688 | 58.82 | 4 | 101.6 | 5.2 | 47.3 | 12.3 |
| 4 0 3 | 1.5517 | 59.53 | 2 | 92.9 | 2.1 | 15.9 | 0.7 |
| 2 0 −8 | 1.5463 | 59.76 | 2 | 62.7 | 1.0 | 22.6 | 1.4 |
| 4 0 −6 | 1.5311 | 60.41 | 2 | 78.9 | 1.5 | 11.9 | 0.4 |
| 1 2 4 | 1.5293 | 60.49 | 4 | 49.7 | 1.2 | 6.3 | 0.2 |
| 2 2 −4 | 1.5258 | 60.64 | 4 | 62.0 | 1.8 | 50.3 | 13.3 |
| 2 1 6 | 1.5150 | 61.12 | 4 | 40.6 | 0.8 | 15.6 | 1.3 |
| 4 1 2 | 1.5140 | 61.17 | 4 | 53.9 | 1.3 | 22.6 | 2.6 |
| 1 2 −5 | 1.4990 | 61.84 | 4 | 25.7 | 0.3 | 23.1 | 2.7 |
| 2 2 3 | 1.4942 | 62.07 | 4 | 3.3 | 0.0 | 20.3 | 2.1 |
| 3 2 −1 | 1.4917 | 62.18 | 4 | 12.7 | 0.1 | 17.9 | 1.6 |
| 3 2 −2 | 1.4822 | 62.62 | 4 | 6.5 | 0.0 | 20.1 | 2.0 |
| 5 0 −1 | 1.4810 | 62.68 | 2 | 48.4 | 0.5 | 38.0 | 3.6 |
| 3 2 0 | 1.4800 | 62.73 | 4 | 13.5 | 0.1 | 23.6 | 2.8 |
| 3 1 −7 | 1.4679 | 63.31 | 4 | 8.3 | 0.0 | 14.6 | 1.1 |
| 1 1 −8 | 1.4592 | 63.73 | 4 | 130.6 | 7.2 | 40.8 | 8.1 |
| 1 0 8 | 1.4572 | 63.83 | 2 | 17.7 | 0.1 | 30.9 | 2.3 |
| 3 1 5 | 1.4550 | 63.93 | 4 | 63.4 | 1.7 | 29.4 | 4.2 |
| 3 2 −3 | 1.4525 | 64.05 | 4 | 35.4 | 0.5 | 22.9 | 2.5 |
| 2 2 −5 | 1.4451 | 64.42 | 4 | 36.7 | 0.6 | 19.5 | 1.8 |
| 4 1 3 | 1.4330 | 65.03 | 4 | 18.7 | 0.1 | 38.2 | 6.9 |
| 0 1 8 | 1.4326 | 65.05 | 4 | 13.9 | 0.1 | 17.5 | 1.5 |
| 4 0 −7 | 1.4245 | 65.47 | 2 | 103.9 | 2.2 | 38.6 | 3.5 |
| 4 1 −6 | 1.4167 | 65.87 | 4 | 47.6 | 0.9 | 29.4 | 4.0 |
| 2 2 4 | 1.4107 | 66.19 | 4 | 60.5 | 1.4 | 15.0 | 1.0 |
| 3 2 −4 | 1.4061 | 66.43 | 4 | 15.6 | 0.1 | 23.2 | 2.5 |
| 0 2 6 | 1.3863 | 67.51 | 4 | 55.4 | 1.1 | 23.3 | 2.4 |
| 5 0 −5 | 1.3860 | 67.53 | 2 | 7.4 | 0.0 | 32.5 | 2.4 |
| 5 1 −1 | 1.3768 | 68.04 | 4 | 58.9 | 1.3 | 18.1 | 1.5 |
| 5 0 2 | 1.3561 | 69.22 | 2 | 35.7 | 0.2 | 24.0 | 1.3 |
| 3 1 −8 | 1.3511 | 69.52 | 4 | 56.9 | 1.1 | 0.8 | 0.0 |

### Limits

As a test, six supercells were drawn from the harmonic phonons' own distribution of displacements, with zero-point motion. This is the rms force that the harmonic constants miss in them, as a share of the whole, at the first of 100, 300 and 600 K where it passes 40%. The test's supercell is smaller than the phonons', and has harmonic constants of its own. A large share need not shift an element's mean frequency much.

| T (K) | All atoms of S26 | O | Ti | Mn | Se |
| --- | --- | --- | --- | --- | --- |
| 300 | 38% | 37% | 30% | 59% | 33% |
| 600 | 67% | 71% | 40% | 88% | 42% |

Texture, absorption, anomalous scattering and diffuse scattering are left out. The neutron pattern is the nuclei's alone, with no magnetic lines. In S26 67% of the rms force at 600 K isn't harmonic, so its values at that temperature and above are rough. For Mn in S26 59% of the rms force isn't harmonic at 300 K, so that element's motion is rough from there. No separate long-range electric term is added to the phonons, so the splitting of longitudinal from transverse optical modes is missing at Γ and rough near it. Fluorescence from Mn would raise the background at this wavelength (copper Kα₁).

## Local structure and the atoms' vibrations of polymorph S26

The phonons here are calculated in the learned interatomic potential that was used for the structure search.

Total scattering and X-ray absorption fine structure see distances between atoms, blurred by vibration. Neighbours tend to move together, so the blur is less than their separate motions would give. For two atoms joined by the unit vector d, the mean square relative displacement is σ² = d·U₁·d + d·U₂·d − 2⟨(d·u₁)(d·u₂)⟩, where U is an atom's own mean square displacement and the last term is summed over all the phonons with their phases.

### Polymorph S26

The phonons are the learned potential's, from a supercell of 2034 atoms and a mesh of 18×10×6 wave vectors. Distances are those of its static structure, with no thermal expansion.

#### Near contacts

Each row is a set of contacts that symmetry makes equal, in the first shell of its two elements. Two elements are listed if their shortest distance is within 1.25 times the larger of their nearest-neighbour distances. A shell ends at the widest gap in their distances that begins within 1.35 times the shortest. σ² is in Å². The last column is the share of the two atoms' separate motion at 300 K that their moving together removes.

| Pair | Length (Å) | In the primitive cell | σ² at 20 K | σ² at 100 K | σ² at 200 K | σ² at 300 K | σ² at 450 K | σ² at 600 K | Correlation |
| --- | --- | --- | --- | --- | --- | --- | --- | --- | --- |
| Ti–O | 1.672 | 2 | 0.0015 | 0.0015 | 0.0015 | 0.0016 | 0.0017 | 0.0020 | 92% |
| Ti–O | 1.976 | 4 | 0.0029 | 0.0030 | 0.0035 | 0.0043 | 0.0056 | 0.0071 | 67% |
| Ti–O | 2.028 | 2 | 0.0034 | 0.0036 | 0.0043 | 0.0053 | 0.0070 | 0.0090 | 69% |
| Mn–O | 2.006 | 2 | 0.0028 | 0.0029 | 0.0034 | 0.0042 | 0.0056 | 0.0071 | 82% |
| Mn–O | 2.559 | 2 | 0.0128 | 0.0320 | 0.0602 | 0.0890 | 0.1327 | 0.1765 | −39% |
| Ti–Se | 2.583 | 2 | 0.0023 | 0.0026 | 0.0036 | 0.0049 | 0.0069 | 0.0091 | 72% |
| Mn–Se | 2.615 | 4 | 0.0030 | 0.0036 | 0.0057 | 0.0080 | 0.0116 | 0.0153 | 58% |
| Mn–Se | 2.673 | 4 | 0.0031 | 0.0039 | 0.0061 | 0.0087 | 0.0127 | 0.0167 | 53% |
| Mn–Se | 2.684 | 4 | 0.0034 | 0.0044 | 0.0072 | 0.0103 | 0.0151 | 0.0199 | 51% |
| Mn–Se | 2.719 | 2 | 0.0030 | 0.0039 | 0.0062 | 0.0088 | 0.0128 | 0.0169 | 67% |
| Mn–Se | 2.742 | 2 | 0.0044 | 0.0076 | 0.0135 | 0.0197 | 0.0292 | 0.0387 | 70% |
| Mn–Se | 2.761 | 4 | 0.0038 | 0.0056 | 0.0095 | 0.0137 | 0.0202 | 0.0268 | 40% |
| Se–Se | 2.479 | 4 | 0.0024 | 0.0030 | 0.0046 | 0.0066 | 0.0096 | 0.0126 | 70% |
| Se–Se | 2.952 | 4 | 0.0041 | 0.0076 | 0.0138 | 0.0202 | 0.0300 | 0.0399 | 21% |
| Se–Se | 3.062 | 2 | 0.0036 | 0.0059 | 0.0105 | 0.0153 | 0.0227 | 0.0301 | 34% |

Where a shell is narrow, a measurement sees its thermal σ² and the static variance of its lengths added together. By kind, and split at any gap of over 0.2 Å, these are:

| Pair | Contacts in the primitive cell | Mean length (Å) | Static variance (Å²) | Thermal σ² at 20 K (Å²) | At 300 K | Range of lengths (Å) | Range of σ² at 300 K |
| --- | --- | --- | --- | --- | --- | --- | --- |
| Ti–O from 1.67 Å | 2 | 1.672 | 0.0000 | 0.0015 | 0.0016 | 1.672 to 1.672 | 0.0016 to 0.0016 |
| Ti–O from 1.98 Å | 6 | 1.993 | 0.0006 | 0.0030 | 0.0046 | 1.976 to 2.028 | 0.0043 to 0.0053 |
| Mn–O from 2.01 Å | 2 | 2.006 | 0.0000 | 0.0028 | 0.0042 | 2.006 to 2.006 | 0.0042 to 0.0042 |
| Mn–O from 2.56 Å | 2 | 2.559 | 0.0000 | 0.0128 | 0.0890 | 2.559 to 2.559 | 0.0890 to 0.0890 |
| Ti–Se | 2 | 2.583 | 0.0000 | 0.0023 | 0.0049 | 2.583 to 2.583 | 0.0049 to 0.0049 |
| Mn–Se | 20 | 2.693 | 0.0025 | 0.0034 | 0.0110 | 2.615 to 2.761 | 0.0080 to 0.0197 |
| Se–Se from 2.48 Å | 4 | 2.479 | 0.0000 | 0.0024 | 0.0066 | 2.479 to 2.479 | 0.0066 to 0.0066 |
| Se–Se from 2.95 Å | 6 | 2.989 | 0.0027 | 0.0040 | 0.0186 | 2.952 to 3.062 | 0.0153 to 0.0202 |

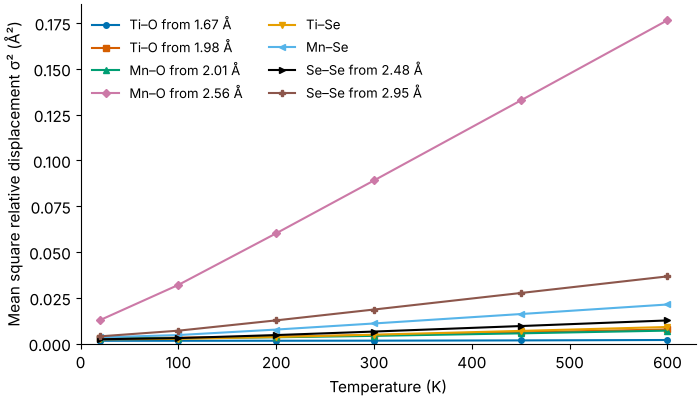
The mean σ² of each kind of near contact in S26. A stiff bond has a small value that rises slowly.

#### Pair distribution

Every pair within 13.5 Å adds a Gaussian of variance σ² at its distance. With ρᵢⱼ(r) the pairs of two elements per Å and per atom, each counted from both of its atoms, ρ the atoms per Å³ and w an element's weight, G(r) = Σ wᵢ·wⱼ·ρᵢⱼ(r)/(⟨w⟩²·r) − 4πr·ρ. Here ρ = 1/18.795. For X-rays w is taken as the atomic number, and for neutrons it is the natural element's scattering length in pymatgen's table. That length is negative for Mn and Ti, whose pairs with the other elements give negative peaks. At 300 K, in 1/Å²:

| r (Å) | X-rays | neutrons |
| --- | --- | --- |
| 1.20 | −0.80 | −0.80 |
| 1.30 | −0.87 | −0.87 |
| 1.40 | −0.94 | −0.94 |
| 1.50 | −1.00 | −1.00 |
| 1.60 | −0.99 | −1.48 |
| 1.70 | −0.84 | −2.71 |
| 1.80 | −1.18 | −1.30 |
| 1.90 | −0.96 | −2.91 |
| 2.00 | −0.59 | −5.29 |
| 2.10 | −1.15 | −2.72 |
| 2.20 | −1.43 | −1.64 |
| 2.30 | −1.35 | −1.29 |
| 2.40 | −0.36 | 0.79 |
| 2.50 | 1.31 | 0.71 |
| 2.60 | 2.64 | −5.56 |
| 2.70 | 2.50 | −7.71 |
| 2.80 | 0.93 | −3.87 |
| 2.90 | −0.17 | 0.85 |
| 3.00 | −0.38 | 3.13 |
| 3.10 | −0.73 | 2.33 |
| 3.20 | −1.29 | 1.87 |
| 3.30 | −1.41 | 2.41 |
| 3.40 | −1.36 | 1.88 |
| 3.50 | −0.55 | 2.73 |
| 3.60 | 1.23 | 6.45 |
| 3.70 | 2.81 | 10.22 |
| 3.80 | 2.76 | 9.68 |
| 3.90 | 2.12 | 6.73 |
| 4.00 | 1.63 | 2.82 |
| 4.10 | 0.97 | −1.66 |
| 4.20 | 0.13 | −4.86 |
| 4.30 | −0.77 | −5.43 |
| 4.40 | −1.12 | −5.08 |
| 4.50 | −0.93 | −5.32 |
| 4.60 | −1.09 | −5.50 |
| 4.70 | −1.63 | −4.74 |
| 4.80 | −2.12 | −3.50 |
| 4.90 | −2.26 | −2.62 |
| 5.00 | −1.80 | −2.37 |
| 5.10 | −0.82 | −1.21 |
| 5.20 | 0.79 | 1.93 |
| 5.30 | 2.14 | 5.37 |
| 5.40 | 1.67 | 5.82 |
| 5.50 | 0.16 | 2.59 |
| 5.60 | −0.56 | −0.72 |
| 5.70 | 0.00 | −1.62 |
| 5.80 | 1.30 | −1.54 |
| 5.90 | 1.92 | −1.74 |
| 6.00 | 1.17 | −0.87 |
| 6.10 | −0.09 | 1.00 |
| 6.20 | −0.75 | 2.11 |
| 6.30 | −0.61 | 2.31 |
| 6.40 | −0.13 | 2.91 |
| 6.50 | 0.55 | 3.93 |
| 6.60 | 1.14 | 3.52 |
| 6.70 | 0.90 | 1.13 |
| 6.80 | −0.19 | −1.63 |
| 6.90 | −1.35 | −3.32 |
| 7.00 | −2.11 | −3.51 |
| 7.10 | −2.24 | −2.75 |
| 7.20 | −1.54 | −1.66 |
| 7.30 | −0.21 | 0.24 |
| 7.40 | 0.98 | 2.23 |
| 7.50 | 1.20 | 1.53 |
| 7.60 | 0.66 | −1.58 |
| 7.70 | 0.10 | −4.37 |
| 7.80 | −0.09 | −5.15 |
| 7.90 | −0.21 | −4.40 |
| 8.00 | −0.46 | −2.91 |

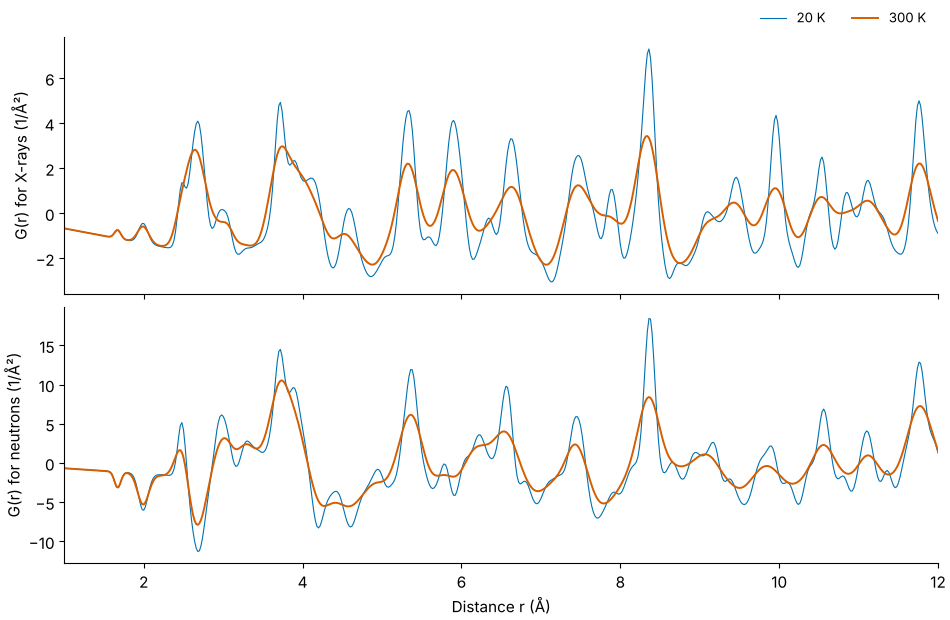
The reduced pair distribution function of S26 at 20 and 300 K, weighted for X-rays and for neutrons. The peaks' widths come from harmonic vibration alone, with no instrument's blur.

#### Kinetic energies and isotopes

An atom's kinetic energy K is half of its share of every mode's energy, and its mean force constant is its mass times its mean square angular frequency. K exceeds the classical 3kT/2 by an amount that, when hot, goes as the force constant over the mass, so among one element's sites the stiffest draws the heavy isotopes most. Modes too soft to count elsewhere are given their classical energy here. For a nominal isotope one unit heavier than the element's mean mass m, whether or not it has one, ln β = (K/kT − 3/2)/(m + 1), to first order in the mass. For the first site below at 300 K that is (52.972/25.852 − 1.5)/(16.00 + 1) = 32.30×10⁻³. Between two phases at equilibrium the difference of their 1000 ln β is the vibrational part of the fractionation, per thousand. In the heaviest elements the nucleus's size matters more.

| Element | Atoms | Nearest neighbour (Å) | K at 20 K (meV) | K at 300 K | K at 600 K | Force constant (N/m) | 1000 ln β at 300 K | At 600 K |
| --- | --- | --- | --- | --- | --- | --- | --- | --- |
| O | 2 | 1.976 | 39.750 | 52.972 | 85.213 | 200 | 32.30 | 8.71 |
| O | 2 | 1.672 | 37.210 | 54.536 | 86.735 | 249 | 35.86 | 10.44 |
| Ti | 2 | 1.672 | 30.747 | 48.921 | 83.150 | 443 | 8.03 | 2.21 |
| Mn | 2 | 2.006 | 14.061 | 40.873 | 78.625 | 94 | 1.45 | 0.37 |
| Mn | 2 | 2.559 | 12.570 | 40.403 | 78.377 | 72 | 1.12 | 0.28 |
| Se | 2 | 2.583 | 13.345 | 40.507 | 78.430 | 110 | 0.84 | 0.21 |
| Se | 2 | 2.479 | 12.407 | 40.331 | 78.340 | 99 | 0.75 | 0.19 |
| Se | 2 | 2.615 | 11.605 | 40.111 | 78.228 | 84 | 0.64 | 0.16 |
| Se | 2 | 2.479 | 12.936 | 40.441 | 78.396 | 105 | 0.80 | 0.20 |

### Limits

As a test, six supercells were drawn from the harmonic phonons' own distribution of displacements, with zero-point motion. This is the rms force that the harmonic constants miss in them, as a share of the whole, at the first of 100, 300 and 600 K where it passes 40%. The test's supercell is smaller than the phonons', and has harmonic constants of its own. A large share need not shift an element's mean frequency much.

| T (K) | All atoms of S26 | O | Ti | Mn | Se |
| --- | --- | --- | --- | --- | --- |
| 300 | 38% | 37% | 30% | 59% | 33% |
| 600 | 67% | 71% | 40% | 88% | 42% |

The motion is harmonic, so the peaks are symmetric. These values have no error bar of their own. The potential has no spins, so magnetic order, its heat capacity and its coupling to the lattice are left out. In S26 67% of the rms force at 600 K isn't harmonic, so its values at that temperature and above are rough. For Mn in S26 59% of the rms force isn't harmonic at 300 K, so that element's motion is rough from there. No separate long-range electric term is added to the phonons, so the splitting of longitudinal from transverse optical modes is missing at Γ and rough near it.
